# Simulated properties of Sr3V5F26, polymorph S7

The nominal charges in Sr3V5F26 are Sr +2, V +4 and F -1. A structure search gave the polymorphs and their orderings their names. “The learned potential” is the interatomic potential of that search. Our DFT code, like VASP, is a plane-wave DFT code. r²SCAN+EpsX is a hybrid whose share of exact exchange is set by the crystal's calculated ε∞. These logs supplement a report on the compound, whose other calculations supply the inputs that aren't derived here.

S7, an ordered state, as relaxed in r²SCAN+rVV10 with no U, in fractional coordinates:
P1; a 5.301, b 9.028, c 10.395, α 108.2, β 91.8, γ 103.3
Sr 0.539 0.787 0.850
Sr 0.436 0.325 0.457
Sr 0.447 0.445 0.066
V 0.977 0.436 0.766
V 0.154 0.052 0.704
V 0.037 0.814 0.157
V 0.834 0.183 0.159
V 0.670 0.696 0.440
F 0.323 0.511 0.859
F 0.544 0.651 0.593
F 0.209 0.659 0.145
F 0.187 0.958 0.307
F 0.362 0.921 0.714
F 0.934 0.197 0.704
F 0.827 0.386 0.163
F 0.935 0.878 0.545
F 0.653 0.091 0.994
F 0.001 0.242 0.329
F 0.458 0.814 0.435
F 0.005 0.650 0.795
F 0.793 0.717 0.270
F 0.820 0.961 0.147
F 0.348 0.211 0.848
F 0.533 0.171 0.244
F 0.870 0.407 0.917
F 0.422 0.510 0.325
F 0.767 0.682 0.024
F 0.146 0.208 0.087
F 0.650 0.395 0.682
F 0.313 0.117 0.577
F 0.232 0.872 0.034
F 0.869 0.561 0.441
F 0.115 0.414 0.607
F 0.931 0.964 0.801
Sr has 8 or 9 F at 2.37–2.88 Å; V has 6 F at 1.71–2.01 Å.
By those neighbours, the Sr polyhedra share corners and edges with one another and form chains; the V polyhedra share corners with one another and form isolated groups. All the bonds between cations and anions together form a three-dimensional network.

A calculation below may use another cell or other axes, or relax the structure again.

## Magnetism of Sr3V5F26, polymorph S7

These runs look for the magnetic ground state. They fix a Hubbard U, try several fillings of the open shells, and go on to compare spin orders where there are any to compare.

Starting structure, polymorph S7 (state S5), as r²SCAN+rVV10 relaxed it
atoms  volume (Å³ an atom)
34     13.508

Our DFT code, linear response in r²SCAN+U, polymorph S7, in a first state, with U in = V 4.0 eV, cell repeated 2×1×1
Crystal: 68 atoms, lattice volume = 918.557 Å³
V (atom 26 and its equivalents): n₀ = 2.8240, χ₀ = -0.3007 eV⁻¹, χ = -0.1197 eV⁻¹, U = 5.028 eV
V (atom 27 and its equivalents): n₀ = 2.8075, χ₀ = -0.3026 eV⁻¹, χ = -0.1196 eV⁻¹, U = 5.058 eV
V (atom 28 and its equivalents): n₀ = 2.8228, χ₀ = -0.3048 eV⁻¹, χ = -0.1190 eV⁻¹, U = 5.124 eV
V (atom 29 and its equivalents): n₀ = 2.8187, χ₀ = -0.2992 eV⁻¹, χ = -0.1202 eV⁻¹, U = 4.976 eV
V (atom 30 and its equivalents): n₀ = 2.8303, χ₀ = -0.3066 eV⁻¹, χ = -0.1195 eV⁻¹, U = 5.109 eV

Our DFT code, linear response in r²SCAN+U, polymorph S7, in the lowest state of the search below, with U in = V 5.06 eV, cell repeated 2×1×1
Crystal: 68 atoms, lattice volume = 918.557 Å³
V (atom 26 and its equivalents): n₀ = 2.7860, χ₀ = -0.2922 eV⁻¹, χ = -0.1184 eV⁻¹, U = 5.026 eV
V (atom 27 and its equivalents): n₀ = 2.7693, χ₀ = -0.2937 eV⁻¹, χ = -0.1182 eV⁻¹, U = 5.053 eV
V (atom 28 and its equivalents): n₀ = 2.7854, χ₀ = -0.2965 eV⁻¹, χ = -0.1177 eV⁻¹, U = 5.122 eV
V (atom 29 and its equivalents): n₀ = 2.7803, χ₀ = -0.2903 eV⁻¹, χ = -0.1188 eV⁻¹, U = 4.973 eV
V (atom 30 and its equivalents): n₀ = 2.7920, χ₀ = -0.2977 eV⁻¹, χ = -0.1181 eV⁻¹, U = 5.107 eV

U by element, polymorph S7. The U used comes from the state before the last search, as the mean over that element's sites, and the last column is how far it moves when recalculated in that search's lowest state
element  U used (eV)  from             change (eV)
V        5.06         linear response  0.0

Occupation-matrix control in r²SCAN+U, polymorph S7, V with 1 electrons: 5 of 5 starts converged, and the lowest 5 end within 1 meV an ion of each other
above lowest (eV an ion)  gap (eV)  moments (μB)
0.0000                    3.33      V |m| 0.77 to 0.79

Our DFT code, U-ramping in r²SCAN+U, polymorph S7 (some columns)
ramp step   1: up U = 0.0000 eV  F+E_penalty+E_count = -46345.97650057 eV  (n_scf = 40, accepted)
ramp step   2: up U = 0.2500 eV  F+E_penalty+E_count = -46345.01783928 eV  (n_scf = 16, accepted)
ramp step   3: up U = 0.5000 eV  F+E_penalty+E_count = -46344.06345023 eV  (n_scf = 16, accepted)
ramp step   4: up U = 1.0000 eV  F+E_penalty+E_count = -46342.16680553 eV  (n_scf = 19, accepted)
ramp step   5: up U = 1.5000 eV  F+E_penalty+E_count = -46340.28572677 eV  (n_scf = 20, accepted)
ramp step   6: up U = 2.2500 eV  F+E_penalty+E_count = -46337.49260637 eV  (n_scf = 23, accepted)
ramp step   7: up U = 3.0000 eV  F+E_penalty+E_count = -46334.73349878 eV  (n_scf = 23, accepted)
ramp step   8: up U = 3.7500 eV  F+E_penalty+E_count = -46332.00864185 eV  (n_scf = 23, accepted)
ramp step   9: up U = 4.5000 eV  F+E_penalty+E_count = -46329.31851966 eV  (n_scf = 23, accepted)
ramp step  10: up U = 5.0600 eV  F+E_penalty+E_count = -46327.33290957 eV  (n_scf = 23, accepted)

The routes to the ground state at that U, polymorph S7. Each is named for its start, which the run is free to leave. The fillings tried have the nominal charge's count of electrons, or one within an electron of it. Where none of them beat the state that the search began with, an element's lowest filling is that state's
route                          E (eV)        gap (eV)  moments (μB)
lowest of all                  -46327.33291  3.327     V +0.78,+0.79,+0.77,+0.79,+0.78
each element's lowest filling  -46327.33291  3.328     V +0.78,+0.79,+0.77,+0.79,+0.78
Our code's search              -46327.33291  3.328     V +0.78,+0.79,+0.77,+0.79,+0.78
U-ramping                      -46327.33291  3.327     V +0.78,+0.79,+0.77,+0.79,+0.78

The state that goes on, after relaxation of the cell and atoms in r²SCAN+U+D4, polymorph S7
state      atoms  volume (Å³ an atom)  space group  E (eV)        gap (eV)  moments (μB)
filling 1  34     13.884               P1           -46328.85097  3.307     V +0.79,+0.79,+0.78,+0.79,+0.78

The primitive cell to which the supercells and wavevectors below refer, and its spins, polymorph S7
a =   5.4227   0.0049  -0.0017  (Å; length 5.423)
b =  -2.1953   8.8352  -0.0326  (Å; length 9.104)
c =  -0.2859  -3.3794   9.8636  (Å; length 10.430)
element  fractional position   moment (μB)
V        0.9742 0.4421 0.7700  +0.79
V        0.1446 0.0589 0.7125  +0.80
V        0.0309 0.8187 0.1621  +0.78
V        0.8282 0.1908 0.1681  +0.79
V        0.6654 0.7046 0.4465  +0.78

Collinear spin orders in r²SCAN+U, polymorph S7: the lowest 14 of 36, each against parallel spins in its own supercell (rows of the matrix on the primitive cell)
supercell    spins       above parallel (meV a primitive cell)  gap (eV)
100/010/002  uuududddud  -0.670                                 3.32
100/011/002  uuddddduuu  -0.626                                 3.32
100/010/001  uuudu       -0.560                                 3.32
101/011/002  ududdduduu  -0.463                                 3.35
110/020/001  uuduuddudd  -0.232                                 3.35
200/010/001  uuuudddddu  -0.213                                 3.35
100/011/002  uduuududdd  -0.129                                 3.33
100/020/001  uduuududdd  -0.061                                 3.32
101/011/002  uuduuddudd  -0.052                                 3.35
100/010/002  uddudduudu  -0.013                                 3.32
100/010/001  uddud       0.058                                  3.32
100/010/001  uuduu       0.085                                  3.33
100/011/002  uududddudu  0.262                                  3.31
110/020/001  uduudduddu  0.493                                  3.34

The order that is called the lowest from here on, polymorph S7
uuududddud in 100/010/002

Our DFT code, HSE06, polymorph S7, the lowest order, run in supercell 100/010/002
Crystal: 68 atoms, lattice volume = 944.114 Å³
Magnetization: 0.0000 μB (277.0000 up, 277.0000 down)
Absolute magnetization: 11.4846 μB (∫|ρ↑−ρ↓|, with the PAW one-centre terms)
E sigma→0 (E₀):  -92492.809441 eV

Our DFT code, HSE06, polymorph S7, a rival (uuudu in 100/010/001), run in supercell 100/010/002
Crystal: 68 atoms, lattice volume = 944.114 Å³
Magnetization: 6.0000 μB (280.0000 up, 274.0000 down)
Absolute magnetization: 11.4865 μB (∫|ρ↑−ρ↓|, with the PAW one-centre terms)
E sigma→0 (E₀):  -92492.809311 eV

That rival above the lowest order, polymorph S7. It is the closest among the orders that fit one supercell with the lowest, kept their moments before the hybrid and differ from it in the fitted pairs' alignments. The hybrid's difference is rounded to a hundredth of a meV
functional  meV a primitive cell
r²SCAN+U    0.109
HSE06       0.060
other orders that lie below that rival in r²SCAN+U and weren't run in HSE06: 1, the nearest within 0.044 meV of the lowest

Classical Monte Carlo on the fitted couplings, without anisotropy, polymorph S7. Those that aren't determined keep the damped fit's own values. The order parameter m is the root of the spins' share in their strongest wavevector, and the other columns are the largest cell's. χ is from the net moment's mean square with nothing subtracted, so in a cell with a net moment it grows with the cell
T (K)  m, 480 spins  m, 1200 spins  m, 4480 spins  C (k_B a spin)  χ (μB/T a spin)  net moment / saturation  wavevector
0.101  0.886         0.894          0.750          0.88            0.358            0.007                    0.071 0.5 0.125
0.135  0.797         0.853          0.759          1.17            0.362            0.008                    0.071 0.5 0.125
0.179  0.750         0.794          0.725          0.91            0.378            0.010                    0.071 0.5 0.125
0.237  0.544         0.710          0.657          1.01            0.46             0.012                    0.071 0.5 0.125
0.315  0.418         0.455          0.344          1.15            0.52             0.015                    0.071 0.5 0.125
0.417  0.311         0.219          0.139          1.07            0.67             0.020                    0.071 0.5 0.125
0.554  0.247         0.178          0.105          0.69            0.536            0.020                    0.071 0.5 0.125
0.735  0.227         0.156          0.089          0.68            0.542            0.024                    0.071 0.625 0

Peaks in that Monte Carlo, polymorph S7
spins  peak of m's variance (K)  maximum of smoothed C (K)  its height (k_B a spin)
480    0.24                      0.221                      1.27
1200   0.32                      0.315                      1.48
4480   0.33                      0.293                      1.33
peak of m's variance for 8 sets of couplings drawn from the fit's errors, each cooled through half as many temperatures, 480 spins (K): 0.43, 0.24, 0.34, 0.65, 0.78, 0.52, 0.53, 1.17
their standard deviation (K): 0.29
m at the lowest temperature (0.088 K), from the smallest cell to the largest: 0.891, 0.909, 0.731
the largest cell's strongest wavevector at the 19 temperatures below the peak: 0.071 0.5 0.125 at 19
its highest m there: 0.794

The lowest order after its own relaxation in r²SCAN+U+D4, polymorph S7. A supercell has its own k-mesh, so this energy doesn't compare with the primitive cell's
state         atoms  volume (Å³ an atom)  space group  E (eV)        gap (eV)  moments (μB)
lowest order  68     13.883               P1           -92657.70396  3.342     V |m| 0.77 to 0.79



Our DFT code, the lowest of the runs with spin–orbit coupling, polymorph S7. Fully relativistic potentials give this energy a zero of its own.
r²SCAN+U gives a shell that isn't half full too little orbital moment, in an f shell by several times, so its orbital and total moments here are unreliable
Magnetization: |M| = 0.0000 μB,  M = (+0.0000, +0.0000, +0.0000) μB
E sigma→0 (E₀):  -92617.689188 eV
--- Hubbard shell moments (per corrected site; Tr N in electrons; μ in μ_B) ---
  shell 0 (V): Tr N=2.7763  μ_S=(-0.5781, +0.8336, +0.0884)  μ_L=(+0.0092, -0.0175, +0.0026)  μ=(-0.5688, +0.8161, +0.0910)
  shell 1 (V): Tr N=2.7588  μ_S=(-0.5771, +0.8319, +0.0883)  μ_L=(+0.0130, -0.0211, -0.0015)  μ=(-0.5641, +0.8108, +0.0867)
  shell 2 (V): Tr N=2.7749  μ_S=(-0.5816, +0.8386, +0.0890)  μ_L=(+0.0127, -0.0170, -0.0048)  μ=(-0.5690, +0.8217, +0.0842)
  shell 3 (V): Tr N=2.7683  μ_S=(+0.5698, -0.8213, -0.0872)  μ_L=(-0.0139, +0.0211, +0.0023)  μ=(+0.5559, -0.8002, -0.0849)
  shell 4 (V): Tr N=2.7843  μ_S=(-0.5914, +0.8526, +0.0905)  μ_L=(+0.0114, -0.0178, -0.0012)  μ=(-0.5800, +0.8348, +0.0893)
  (the other shells' lines are left out)

Our DFT code, high-frequency dielectric tensor by linear response in HSE06, polymorph S7, and the hybrid's share of exact exchange
  2.313   -0.001   -0.005
 -0.001    2.365   -0.000
 -0.005   -0.000    2.372
3 / trace = 3 / 7.050 = 0.426

On the structure relaxed in r2SCAN+EpsX+D4, polymorph S7 (68 atoms, P1, 13.566 Å³ an atom). The gaps are between the points of a coarse k-mesh, and so are upper limits
method and order                E (eV)        gap (eV)  net moment (μB)  moments (μB)
r2SCAN+EpsX+D4, lowest order    -92630.96014  7.424     0.0              V |m| 0.75 to 0.77
r2SCAN+EpsX+D4, parallel spins  -92630.95491  7.374     10.0             V |m| 0.75 to 0.77
HSE06+D4, lowest order          -92498.79012  3.327     0.0              V |m| 0.72 to 0.75

The lowest order's own cell after that relaxation, and its moments over 0.3 μB, polymorph S7
a =   5.4097   0.0095   0.0113  (Å; length 5.410)
b =  -2.1825   8.7222  -0.0521  (Å; length 8.991)
c =   2.6982   2.0253  19.5373  (Å; length 19.826)
element  fractional position   moment (μB)
V        0.5869 0.0574 0.3841  +0.76
V        0.7854 0.7015 0.3563  +0.77
V        0.9498 0.7362 0.0814  +0.75
V        0.7454 0.1066 0.0848  -0.77
V        0.4470 0.4828 0.2232  +0.75
V        0.0869 0.5574 0.8841  -0.76
V        0.2854 0.2015 0.8562  -0.77
V        0.4498 0.2362 0.5814  -0.75
V        0.2454 0.6066 0.5848  +0.77
V        0.9470 0.9828 0.7232  -0.75

### Limits

An order is the lowest only among the collinear ones that were tried, and on the one state of the open shells that they started from. Any temperature is for classical spins with fitted couplings. For an open f shell that isn't half filled, those leave out the shell's large anisotropy, and the temperature is no prediction.

## The Hubbard U of Sr3V5F26, polymorph S7

Semilocal functionals spread the electrons of a partly filled d or f shell too far, because each electron partly repels itself. DFT+U adds a penalty on fractional occupations of that shell, and its strength U has to come from somewhere. Here it is calculated in two ways, in VASP 6.6.1 with r²SCAN.

The structure is state S5 of polymorph S7. These are its lattice vectors in Å, and its atoms with their fractional coordinates:

```
   5.3317    0.0136   -0.0087
  -2.1443    8.7836   -0.0302
  -0.2992   -3.3620    9.8142
1 F 0.3165 0.5166 0.8661
2 F 0.5366 0.6602 0.6008
3 F 0.2005 0.6652 0.1489
4 F 0.1817 0.9627 0.3134
5 F 0.3544 0.9283 0.7205
6 F 0.9284 0.2034 0.7115
7 F 0.8195 0.3916 0.1706
8 F 0.9304 0.8849 0.5513
9 F 0.6501 0.0971 0.0012
10 F 0.9937 0.2475 0.3369
11 F 0.4566 0.8226 0.4403
12 F 0.0052 0.6557 0.8003
13 F 0.7877 0.7223 0.2756
14 F 0.8157 0.9680 0.1543
15 F 0.3400 0.2170 0.8565
16 F 0.5272 0.1763 0.2504
17 F 0.8618 0.4140 0.9225
18 F 0.4146 0.5181 0.3319
19 F 0.7612 0.6891 0.0289
20 F 0.1412 0.2178 0.0965
21 F 0.6487 0.4024 0.6867
22 F 0.3048 0.1253 0.5844
23 F 0.2248 0.8806 0.0403
24 F 0.8571 0.5666 0.4483
25 F 0.1134 0.4197 0.6143
26 F 0.9231 0.9691 0.8074
27 V 0.9725 0.4423 0.7718
28 V 0.1471 0.0592 0.7117
29 V 0.0302 0.8201 0.1629
30 V 0.8280 0.1898 0.1664
31 V 0.6644 0.7040 0.4470
32 Sr 0.5282 0.7937 0.8570
33 Sr 0.4299 0.3318 0.4632
34 Sr 0.4432 0.4527 0.0736
```

### The U that matches a hybrid functional

A hybrid functional removes part of the same self-interaction error as a U does, with no parameter for each element. So one way to fix U is to ask at which value r²SCAN+U leaves the same moment on the open shell as HSE06 does. That moment measures how far the shell's electrons are shared with its neighbours. All these runs have the cell of 34 atoms, a 3×2×2 k-mesh and a cutoff of 500 eV, so that they can be compared directly. The U has Dudarev's form, in which it stands for U − J. Every run starts from the orbitals at U = 4 eV, directly or through its neighbours in U, and is restarted if it doesn't settle, sometimes from free atoms. The inputs shown are excerpts, and the cycles shown are the last start's last. HSE06 has PRECFOCK = Fast. In the tables of moments, ion 27 is V, ion 28 is V, ion 29 is V, ion 30 is V, ion 31 is V.

#### r²SCAN+U at U = 0 eV

```
DAV:  20    -0.338034360971E+03   -0.77758E-04   -0.79430E-05  4710   0.777E-02    0.659E-02
DAV:  21    -0.338034352316E+03    0.86546E-05   -0.30341E-05  3792   0.615E-02
   1 F= -.33803435E+03 E0= -.33803435E+03  d E =-.150265E-18  mag=     5.0000

 magnetization (x)
# of ion       s       p       d       f       tot
   27        0.003   0.005   0.908   0.000   0.917
   28        0.003   0.005   0.903   0.000   0.911
   29        0.003   0.005   0.912   0.000   0.921
   30        0.003   0.005   0.904   0.000   0.913
   31        0.003   0.005   0.927   0.000   0.935
```

| Spin | Highest filled level (eV) | Lowest empty level (eV) |
| --- | --- | --- |
| 1 | 1.5418 | 2.3072 |
| 2 | -1.5744 | 3.0159 |

The gap is 2.3072 − (1.5418) = 0.7654 eV.

#### r²SCAN+U at U = 2 eV

```
DAV:  27    -0.331982844378E+03   -0.15632E-03   -0.21247E-04  6249   0.135E-01    0.109E-01
DAV:  28    -0.331982834029E+03    0.10348E-04   -0.10896E-04  4809   0.123E-01
   1 F= -.33198283E+03 E0= -.33198283E+03  d E =-.559655E-20  mag=     4.9999

 magnetization (x)
# of ion       s       p       d       f       tot
   27        0.003   0.005   0.922   0.000   0.931
   28        0.003   0.005   0.921   0.000   0.930
   29        0.003   0.005   0.929   0.000   0.937
   30        0.003   0.005   0.918   0.000   0.927
   31        0.003   0.005   0.936   0.000   0.944
```

| Spin | Highest filled level (eV) | Lowest empty level (eV) |
| --- | --- | --- |
| 1 | 0.6852 | 2.5982 |
| 2 | -1.5216 | 3.3570 |

The gap is 2.5982 − (0.6852) = 1.9130 eV.

#### r²SCAN+U at U = 4 eV

```
ENCUT = 500
LASPH = True
LMAXMIX = 6
EDIFF = 3.4e-05
ISMEAR = 0
SIGMA = 0.03
ISPIN = 2
LDAU = True
LDAUTYPE = 2
LDAUL = -1 2 -1
LDAUU = 0 4 0
LDAUJ = 0 0 0
METAGGA = R2SCAN
ISTART = 0
ICHARG = 2
```

```
DAV:  34    -0.326182913930E+03   -0.12962E-03   -0.13783E-04  5025   0.903E-02    0.193E-02
DAV:  35    -0.326182941377E+03   -0.27447E-04   -0.22404E-04  5115   0.145E-01
   1 F= -.32618294E+03 E0= -.32618294E+03  d E =-.236268E-11  mag=     5.0001

 magnetization (x)
# of ion       s       p       d       f       tot
   27        0.003   0.006   0.935   0.000   0.944
   28        0.003   0.005   0.934   0.000   0.943
   29        0.003   0.005   0.942   0.000   0.950
   30        0.003   0.005   0.930   0.000   0.939
   31        0.003   0.005   0.947   0.000   0.956
```

| Spin | Highest filled level (eV) | Lowest empty level (eV) |
| --- | --- | --- |
| 1 | -0.1219 | 2.9054 |
| 2 | -1.4871 | 3.7090 |

The gap is 2.9054 − (-0.1219) = 3.0273 eV.

#### r²SCAN+U at U = 6 eV

```
DAV:  12    -0.320620370066E+03   -0.80205E-04   -0.29071E-05  3792   0.610E-02    0.321E-02
DAV:  13    -0.320620345842E+03    0.24224E-04   -0.51668E-05  3702   0.745E-02
   1 F= -.32062035E+03 E0= -.32062035E+03  d E =-.107483E-59  mag=     5.0000

 magnetization (x)
# of ion       s       p       d       f       tot
   27        0.003   0.006   0.946   0.000   0.955
   28        0.003   0.005   0.945   0.000   0.954
   29        0.003   0.005   0.952   0.000   0.961
   30        0.003   0.006   0.941   0.000   0.950
   31        0.003   0.005   0.958   0.000   0.967
```

| Spin | Highest filled level (eV) | Lowest empty level (eV) |
| --- | --- | --- |
| 1 | -0.7743 | 3.2383 |
| 2 | -1.4481 | 4.0798 |

The gap is 3.2383 − (-0.7743) = 4.0126 eV.

#### r²SCAN+U at U = 8 eV

```
DAV:  12    -0.315290556564E+03   -0.63569E-04   -0.32744E-05  3882   0.736E-02    0.288E-02
DAV:  13    -0.315290525359E+03    0.31204E-04   -0.48613E-05  3990   0.837E-02
   1 F= -.31529053E+03 E0= -.31529053E+03  d E =-.466539E-73  mag=     5.0000

 magnetization (x)
# of ion       s       p       d       f       tot
   27        0.004   0.006   0.955   0.000   0.965
   28        0.003   0.006   0.953   0.000   0.963
   29        0.003   0.005   0.962   0.000   0.971
   30        0.003   0.006   0.950   0.000   0.959
   31        0.003   0.006   0.967   0.000   0.977
```

| Spin | Highest filled level (eV) | Lowest empty level (eV) |
| --- | --- | --- |
| 1 | -1.1942 | 3.5948 |
| 2 | -1.4078 | 4.4662 |

The gap is 3.5948 − (-1.1942) = 4.7890 eV.

#### r²SCAN+U at U = 10 eV

```
DAV:  13    -0.310190104751E+03    0.52136E-04   -0.20707E-04  6717   0.114E-01    0.762E-02
DAV:  14    -0.310190072654E+03    0.32097E-04   -0.59875E-05  3765   0.961E-02
   1 F= -.31019007E+03 E0= -.31019007E+03  d E =-.237465E-23  mag=     5.0000

 magnetization (x)
# of ion       s       p       d       f       tot
   27        0.004   0.006   0.963   0.000   0.973
   28        0.004   0.006   0.961   0.000   0.971
   29        0.004   0.005   0.969   0.000   0.979
   30        0.004   0.006   0.958   0.000   0.967
   31        0.003   0.006   0.976   0.000   0.986
```

| Spin | Highest filled level (eV) | Lowest empty level (eV) |
| --- | --- | --- |
| 1 | -1.3196 | 3.9741 |
| 2 | -1.3682 | 4.8680 |

The gap is 3.9741 − (-1.3196) = 5.2937 eV.

#### HSE06

```
ENCUT = 500
LASPH = True
LMAXMIX = 6
EDIFF = 0.000136
ISMEAR = 0
SIGMA = 0.03
ISPIN = 2
GGA = PE
LHFCALC = True
HFSCREEN = 0.20787
ISTART = 1
ICHARG = 0
```

```
DAV:   4    -0.284032944191E+03    0.10225E-04   -0.52616E-05  3840   0.753E-02    0.493E-02
DAV:   5    -0.284032940936E+03    0.32551E-05   -0.46101E-05  3840   0.673E-02
   1 F= -.28403294E+03 E0= -.28403294E+03  d E =-.118919E-46  mag=     5.0000

 magnetization (x)
# of ion       s       p       d       f       tot
   27        0.003   0.005   0.911   0.000   0.919
   28        0.003   0.004   0.910   0.000   0.917
   29        0.003   0.004   0.916   0.000   0.924
   30        0.003   0.005   0.907   0.000   0.914
   31        0.002   0.004   0.922   0.000   0.929
```

| Spin | Highest filled level (eV) | Lowest empty level (eV) |
| --- | --- | --- |
| 1 | -0.2794 | 3.0072 |
| 2 | -2.6114 | 3.6398 |

The gap is 3.0072 − (-0.2794) = 3.2866 eV.

#### Matching

The gap matches HSE06's at U = 4 + 2 × (3.2866 − 3.0273) / (4.0126 − 3.0273) = 4.53 eV. Between those runs, 0.1 eV of gap is worth 0.20 eV of U.

The gap reaches half of HSE06's at U = 0 + 2 × (1.6433 − 0.7654) / (1.9130 − 0.7654) = 1.53 eV. No shell that gets a U is given a lower one, so that the crystal stays clearly an insulator, as it is in HSE06.

V's mean moment is 0.9132 μB in HSE06, and 0.9108 and 0.9252 at U = 0 and 2 eV. So U = 0 + 2 × (0.9132 − 0.9108) / (0.9252 − 0.9108) = 0.33 eV. Atom by atom the same working gives 0.43, 0.78, 0.47, 0.43, none, and those that match have a standard deviation of 0.15 eV. The moment changes by 0.0072 μB per eV there, so its last printed digit is worth 0.14 eV. In quadrature these give ± 0.20 eV, which is numerical only.

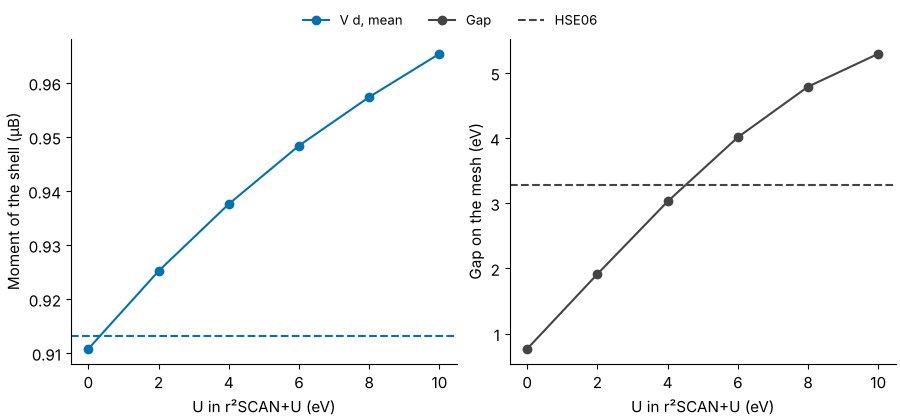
The open shell's moment (left) and the gap (right) in r²SCAN+U against U. The dashed lines are HSE06's values on the same cell and k-mesh.

### Linear response

The exact energy is straight between whole numbers of electrons, and a semilocal functional's is curved. DFT+U assumes that the same should hold for one shell. Linear response measures that curvature. The levels of one atom's shell are lowered by a small amount α, and the shell's electrons N are counted. With the density held the answer is χ₀ = dN/dα, which comes from the orbitals mixing anew, and in a metal also from their refilling. Once the density is self-consistent it is χ, which the electrons' repulsion has made smaller. Then U = 1/χ − 1/χ₀. In VASP the shift is LDAUTYPE = 3, whose LDAUU and LDAUJ lower the two spins' levels. It can't be joined with a U, so the state that answers is plain r²SCAN's. A meta-GGA's potential depends on the kinetic-energy density too, so that is held along with the density. The occupation matrices are held with them, which is why the bare count is read from the table of charges. Only the shifted atom's own answer is inverted, and not the matrix over all sites.

#### V (atom 31), in a cell of 34 atoms

The cell is the primitive one, which puts the shifted atom's nearest image 5.33 Å away, and the k-mesh is 3×2×2. The shifted atom is made a species of its own, so these outputs number the ions anew, with it as ion 1. Of the other V, ion 31 lies 5.11 Å from it, ion 32 lies 3.83 Å from it, ion 33 lies 3.86 Å from it, ion 34 lies 4.95 Å from it.

The main lines of the ground state's input and its cycles, both from its last start if it needed several, the shell's occupation matrix for each spin, and the charges and moments:

```
ENCUT = 500
LASPH = True
LMAXMIX = 6
EDIFF = 6.800000000000001e-07
ISMEAR = 0
SIGMA = 0.03
ISPIN = 2
METAGGA = R2SCAN
LDAU = True
LDAUTYPE = 3
LDAUL = 2 -1 -1 2
LDAUU = 0 0 0 0
LDAUJ = 0 0 0 0
ISTART = 0
ICHARG = 2
```

```
       N       E                     dE             d eps       ncg     rms          rms(c)
DAV:   1     0.582049557840E+04    0.58205E+04   -0.12897E+05  6280   0.174E+03
DAV:   2     0.598833490023E+03   -0.52217E+04   -0.50372E+04  7590   0.920E+02
DAV:   3    -0.366899083619E+03   -0.96573E+03   -0.90917E+03 10480   0.471E+02
DAV:   4    -0.503626605358E+03   -0.13673E+03   -0.13428E+03 11060   0.228E+02
DAV:   5    -0.516700561229E+03   -0.13074E+02   -0.12725E+02 10740   0.614E+01
DAV:   6    -0.518500744264E+03   -0.18002E+01   -0.16781E+01 11140   0.230E+01    0.516E+01
DAV:   7    -0.349228950042E+03    0.16927E+03   -0.61350E+01 10030   0.750E+01    0.330E+01
DAV:   8    -0.340271370780E+03    0.89576E+01   -0.62607E+01 10800   0.494E+01    0.342E+01
DAV:   9    -0.337639226249E+03    0.26321E+01   -0.16482E+01 10880   0.322E+01    0.313E+01
DAV:  10    -0.337075297843E+03    0.56393E+00   -0.82363E+00 10560   0.129E+01    0.219E+01
DAV:  11    -0.337319653933E+03   -0.24436E+00   -0.42599E-01 10510   0.641E+00    0.196E+01
DAV:  12    -0.337943304900E+03   -0.62365E+00   -0.14148E+00 10070   0.109E+01    0.112E+01
DAV:  13    -0.337723192378E+03    0.22011E+00   -0.12700E+00 10560   0.131E+01    0.538E+00
DAV:  14    -0.338026297122E+03   -0.30310E+00   -0.33369E-01 10830   0.623E+00    0.311E+00
DAV:  15    -0.338057804482E+03   -0.31507E-01   -0.17580E-01 10770   0.508E+00    0.198E+00
DAV:  16    -0.338045396231E+03    0.12408E-01   -0.36349E-02 10880   0.209E+00    0.138E+00
DAV:  17    -0.338036336988E+03    0.90592E-02   -0.31228E-02 10770   0.246E+00    0.651E-01
DAV:  18    -0.338036740967E+03   -0.40398E-03   -0.17145E-02 10780   0.110E+00    0.464E-01
DAV:  19    -0.338036564626E+03    0.17634E-03   -0.33852E-03 10800   0.581E-01    0.414E-01
DAV:  20    -0.338034968351E+03    0.15963E-02   -0.69598E-03 10270   0.688E-01    0.333E-01
DAV:  21    -0.338034634102E+03    0.33425E-03   -0.29773E-03 10710   0.433E-01    0.223E-01
DAV:  22    -0.338034579953E+03    0.54149E-04   -0.12593E-03 10690   0.244E-01    0.178E-01
DAV:  23    -0.338034410181E+03    0.16977E-03   -0.14506E-03 10770   0.269E-01    0.136E-01
DAV:  24    -0.338034294849E+03    0.11533E-03   -0.11316E-03 10810   0.243E-01    0.994E-02
DAV:  25    -0.338034316732E+03   -0.21884E-04   -0.68043E-04 10870   0.192E-01    0.603E-02
DAV:  26    -0.338034292665E+03    0.24067E-04   -0.46694E-04 10850   0.149E-01    0.330E-02
DAV:  27    -0.338034309760E+03   -0.17095E-04   -0.18646E-04 11120   0.760E-02    0.213E-02
DAV:  28    -0.338034307605E+03    0.21545E-05   -0.49063E-05 10390   0.451E-02    0.139E-02
DAV:  29    -0.338034317710E+03   -0.10105E-04   -0.19072E-05  8640   0.315E-02    0.857E-03
DAV:  30    -0.338034323406E+03   -0.56960E-05   -0.78092E-06  7640   0.196E-02    0.552E-03
DAV:  31    -0.338034326281E+03   -0.28751E-05   -0.42649E-06  4730   0.173E-02    0.409E-03
DAV:  32    -0.338034326300E+03   -0.19114E-07   -0.17317E-06  4000   0.126E-02
   1 F= -.33803433E+03 E0= -.33803433E+03  d E =-.397144E-34  mag=     5.0000
```

```
spin component  1
  0.3957 -0.0939 -0.2289 -0.0716 -0.0444
 -0.0939  0.2226  0.1674  0.0583  0.0128
 -0.2289  0.1674  0.6555  0.1166  0.0348
 -0.0716  0.0583  0.1166  0.1783  0.0133
 -0.0444  0.0128  0.0348  0.0133  0.1468
spin component  2
  0.1876  0.0183  0.0716  0.0081 -0.0172
  0.0183  0.1386 -0.0243  0.0236 -0.0043
  0.0716 -0.0243  0.1091 -0.0204 -0.0125
  0.0081  0.0236 -0.0204  0.1231 -0.0018
 -0.0172 -0.0043 -0.0125 -0.0018  0.1085
```

```
 total charge
# of ion       s       p       d       f       tot
    1        2.083   6.129   2.240   0.052  10.504
   31        2.086   6.130   2.243   0.053  10.512
   32        2.085   6.127   2.233   0.053  10.497
   33        2.085   6.123   2.256   0.052  10.517
   34        2.087   6.134   2.235   0.053  10.509

 magnetization (x)
# of ion       s       p       d       f       tot
    1        0.003   0.005   0.927   0.000   0.935
   31        0.003   0.005   0.908   0.000   0.917
   32        0.003   0.005   0.903   0.000   0.911
   33        0.003   0.005   0.913   0.000   0.921
   34        0.003   0.005   0.904   0.000   0.913
```

The two traces add to 1.5989 + 0.6669 = 2.2658 d electrons. The table of charges is a slightly different projection, and has 2.240. A run with the density held has this input, and a self-consistent one ICHARG = 1 in place of 11:

```
ENCUT = 500
LASPH = True
LMAXMIX = 6
EDIFF = 6.800000000000001e-07
ISMEAR = 0
SIGMA = 0.03
ISPIN = 2
METAGGA = R2SCAN
LDAU = True
LDAUTYPE = 3
LDAUL = 2 -1 -1 2
LDAUU = 0.2 0.0 0.0 0.0
LDAUJ = 0.2 0.0 0.0 0.0
ISTART = 1
ICHARG = 11
```

With the density held, and LDAUU = 0 and LDAUJ = 0, which should give back the ground state:

```
DAV:   5    -0.338034326984E+03   -0.17353E-07   -0.17307E-07  3520   0.498E-03
DAV:   6    -0.338034326998E+03   -0.13471E-07   -0.13383E-07  3520   0.410E-03
   1 F= -.33803433E+03 E0= -.33803433E+03  d E =-.155001E-30  mag=     5.0000

 total charge
# of ion       s       p       d       f       tot
    1        2.083   6.129   2.240   0.052  10.504
   31        2.086   6.130   2.243   0.053  10.512
   32        2.085   6.127   2.233   0.053  10.497
   33        2.085   6.123   2.256   0.052  10.517
   34        2.087   6.134   2.235   0.053  10.509

 magnetization (x)
# of ion       s       p       d       f       tot
    1        0.003   0.005   0.927   0.000   0.935
   31        0.003   0.005   0.908   0.000   0.917
   32        0.003   0.005   0.903   0.000   0.911
   33        0.003   0.005   0.913   0.000   0.921
   34        0.003   0.005   0.904   0.000   0.913
```

With the density held, and LDAUU = 0.2 and LDAUJ = 0.2:

```
DAV:   5    -0.338492610816E+03   -0.66222E-07   -0.66243E-07  3980   0.732E-03
DAV:   6    -0.338492610861E+03   -0.45166E-07   -0.45003E-07  3520   0.676E-03
   1 F= -.33849261E+03 E0= -.33849261E+03  d E =-.148763E-30  mag=     5.0000

 total charge
# of ion       s       p       d       f       tot
    1        2.083   6.129   2.292   0.052  10.556
   31        2.086   6.130   2.243   0.053  10.512
   32        2.085   6.127   2.229   0.053  10.494
   33        2.085   6.123   2.255   0.052  10.515
   34        2.087   6.134   2.235   0.053  10.509

 magnetization (x)
# of ion       s       p       d       f       tot
    1        0.003   0.005   0.935   0.000   0.944
   31        0.003   0.005   0.908   0.000   0.917
   32        0.003   0.005   0.899   0.000   0.908
   33        0.003   0.005   0.911   0.000   0.920
   34        0.003   0.005   0.904   0.000   0.913
```

With the density held, and LDAUU = -0.2 and LDAUJ = -0.2:

```
DAV:   5    -0.337586129005E+03   -0.74957E-07   -0.74749E-07  3940   0.837E-03
DAV:   6    -0.337586129057E+03   -0.51943E-07   -0.52095E-07  3540   0.656E-03
   1 F= -.33758613E+03 E0= -.33758613E+03  d E =-.159449E-30  mag=     5.0000

 total charge
# of ion       s       p       d       f       tot
    1        2.083   6.129   2.192   0.052  10.456
   31        2.086   6.130   2.243   0.053  10.512
   32        2.085   6.127   2.236   0.053  10.501
   33        2.085   6.124   2.257   0.052  10.518
   34        2.087   6.134   2.235   0.053  10.509

 magnetization (x)
# of ion       s       p       d       f       tot
    1        0.003   0.005   0.919   0.000   0.928
   31        0.003   0.005   0.908   0.000   0.917
   32        0.003   0.005   0.906   0.000   0.914
   33        0.003   0.005   0.914   0.000   0.922
   34        0.003   0.005   0.904   0.000   0.913
```

Self-consistent, with LDAUU = 0.2 and LDAUJ = 0.2:

```
DAV:  12    -0.338488980733E+03    0.80610E-06   -0.23771E-07  3520   0.538E-03    0.336E-04
DAV:  13    -0.338488980477E+03    0.25698E-06   -0.16814E-07  3520   0.500E-03
   1 F= -.33848898E+03 E0= -.33848898E+03  d E =-.979649E-30  mag=     5.0000

spin component  1
  0.3974 -0.0938 -0.2284 -0.0715 -0.0443
 -0.0938  0.2244  0.1671  0.0580  0.0127
 -0.2284  0.1671  0.6567  0.1164  0.0348
 -0.0715  0.0580  0.1164  0.1802  0.0134
 -0.0443  0.0127  0.0348  0.0134  0.1490
spin component  2
  0.1890  0.0184  0.0720  0.0082 -0.0173
  0.0184  0.1400 -0.0245  0.0238 -0.0043
  0.0720 -0.0245  0.1101 -0.0205 -0.0126
  0.0082  0.0238 -0.0205  0.1244 -0.0018
 -0.0173 -0.0043 -0.0126 -0.0018  0.1096
```

The traces are 1.6077 + 0.6731 = 2.2808.

Self-consistent, with LDAUU = -0.2 and LDAUJ = -0.2:

```
DAV:  12    -0.337582696149E+03   -0.83992E-06   -0.24467E-07  3520   0.544E-03    0.421E-04
DAV:  13    -0.337582695721E+03    0.42834E-06   -0.16490E-07  3520   0.525E-03
   1 F= -.33758270E+03 E0= -.33758270E+03  d E =-.127162E-29  mag=     5.0000

spin component  1
  0.3940 -0.0941 -0.2293 -0.0718 -0.0445
 -0.0941  0.2208  0.1677  0.0585  0.0129
 -0.2293  0.1677  0.6542  0.1168  0.0348
 -0.0718  0.0585  0.1168  0.1764  0.0132
 -0.0445  0.0129  0.0348  0.0132  0.1446
spin component  2
  0.1862  0.0182  0.0712  0.0080 -0.0172
  0.0182  0.1373 -0.0241  0.0234 -0.0043
  0.0712 -0.0241  0.1082 -0.0202 -0.0124
  0.0080  0.0234 -0.0202  0.1218 -0.0018
 -0.0172 -0.0043 -0.0124 -0.0018  0.1073
```

The traces are 1.5900 + 0.6608 = 2.2508.

With the density held, and LDAUU = 0.1 and LDAUJ = 0.1:

```
DAV:   5    -0.338262175322E+03   -0.72709E-07   -0.73117E-07  3520   0.836E-03
DAV:   6    -0.338262175374E+03   -0.51652E-07   -0.51621E-07  3520   0.649E-03
   1 F= -.33826218E+03 E0= -.33826218E+03  d E =-.151859E-30  mag=     5.0000

 total charge
# of ion       s       p       d       f       tot
    1        2.083   6.129   2.266   0.052  10.530
   31        2.086   6.130   2.243   0.053  10.512
   32        2.085   6.127   2.231   0.053  10.496
   33        2.085   6.123   2.256   0.052  10.516
   34        2.087   6.134   2.235   0.053  10.509

 magnetization (x)
# of ion       s       p       d       f       tot
    1        0.003   0.005   0.931   0.000   0.939
   31        0.003   0.005   0.908   0.000   0.917
   32        0.003   0.005   0.901   0.000   0.910
   33        0.003   0.005   0.912   0.000   0.920
   34        0.003   0.005   0.904   0.000   0.913
```

With the density held, and LDAUU = -0.1 and LDAUJ = -0.1:

```
DAV:   5    -0.337808997608E+03   -0.71192E-07   -0.71148E-07  3520   0.815E-03
DAV:   6    -0.337808997658E+03   -0.50095E-07   -0.50302E-07  3520   0.648E-03
   1 F= -.33780900E+03 E0= -.33780900E+03  d E =-.155970E-30  mag=     5.0000

 total charge
# of ion       s       p       d       f       tot
    1        2.083   6.129   2.216   0.052  10.480
   31        2.086   6.130   2.243   0.053  10.512
   32        2.085   6.127   2.234   0.053  10.499
   33        2.085   6.124   2.257   0.052  10.517
   34        2.087   6.134   2.235   0.053  10.509

 magnetization (x)
# of ion       s       p       d       f       tot
    1        0.003   0.005   0.923   0.000   0.931
   31        0.003   0.005   0.908   0.000   0.917
   32        0.003   0.005   0.904   0.000   0.913
   33        0.003   0.005   0.913   0.000   0.921
   34        0.003   0.005   0.904   0.000   0.913
```

Self-consistent, with LDAUU = 0.1 and LDAUJ = 0.1:

```
DAV:  11    -0.338261281494E+03    0.75292E-06   -0.17587E-07  3520   0.520E-03    0.383E-04
DAV:  12    -0.338261281043E+03    0.45119E-06   -0.13733E-07  3520   0.382E-03
   1 F= -.33826128E+03 E0= -.33826128E+03  d E =-.798180E-30  mag=     5.0000

spin component  1
  0.3965 -0.0939 -0.2286 -0.0716 -0.0443
 -0.0939  0.2235  0.1673  0.0581  0.0128
 -0.2286  0.1673  0.6561  0.1165  0.0348
 -0.0716  0.0581  0.1165  0.1792  0.0134
 -0.0443  0.0128  0.0348  0.0134  0.1479
spin component  2
  0.1883  0.0184  0.0718  0.0081 -0.0172
  0.0184  0.1393 -0.0244  0.0237 -0.0043
  0.0718 -0.0244  0.1096 -0.0205 -0.0125
  0.0081  0.0237 -0.0205  0.1238 -0.0018
 -0.0172 -0.0043 -0.0125 -0.0018  0.1091
```

The traces are 1.6032 + 0.6701 = 2.2733.

Self-consistent, with LDAUU = -0.1 and LDAUJ = -0.1:

```
DAV:  12    -0.337808136924E+03   -0.14276E-05   -0.12775E-07  3520   0.365E-03    0.244E-04
DAV:  13    -0.337808136992E+03   -0.67899E-07   -0.87503E-08  3520   0.384E-03
   1 F= -.33780814E+03 E0= -.33780814E+03  d E =-.113776E-29  mag=     5.0000

spin component  1
  0.3948 -0.0940 -0.2291 -0.0717 -0.0444
 -0.0940  0.2217  0.1676  0.0584  0.0129
 -0.2291  0.1676  0.6549  0.1167  0.0348
 -0.0717  0.0584  0.1167  0.1773  0.0133
 -0.0444  0.0129  0.0348  0.0133  0.1457
spin component  2
  0.1869  0.0183  0.0714  0.0081 -0.0172
  0.0183  0.1379 -0.0242  0.0235 -0.0043
  0.0714 -0.0242  0.1086 -0.0203 -0.0125
  0.0081  0.0235 -0.0203  0.1225 -0.0018
 -0.0172 -0.0043 -0.0125 -0.0018  0.1079
```

The traces are 1.5944 + 0.6638 = 2.2582.

With the density held, and LDAUU = 0.2 and LDAUJ = -0.2:

```
DAV:   5    -0.338225762372E+03   -0.69405E-07   -0.69098E-07  3790   0.752E-03
DAV:   6    -0.338225762419E+03   -0.47054E-07   -0.46992E-07  3540   0.689E-03
   1 F= -.33822576E+03 E0= -.33822576E+03  d E =-.137619E-30  mag=     5.0000

 total charge
# of ion       s       p       d       f       tot
    1        2.083   6.129   2.250   0.052  10.514
   31        2.086   6.130   2.243   0.053  10.512
   32        2.085   6.127   2.229   0.053  10.494
   33        2.085   6.123   2.255   0.052  10.515
   34        2.087   6.134   2.235   0.053  10.509

 magnetization (x)
# of ion       s       p       d       f       tot
    1        0.003   0.005   0.977   0.000   0.986
   31        0.003   0.005   0.908   0.000   0.917
   32        0.003   0.005   0.899   0.000   0.908
   33        0.003   0.005   0.911   0.000   0.919
   34        0.003   0.005   0.904   0.000   0.913
```

With the density held, and LDAUU = -0.2 and LDAUJ = 0.2:

```
DAV:   5    -0.337852977450E+03   -0.72047E-07   -0.71895E-07  4130   0.817E-03
DAV:   6    -0.337852977500E+03   -0.50153E-07   -0.50106E-07  3520   0.642E-03
   1 F= -.33785298E+03 E0= -.33785298E+03  d E =-.172346E-30  mag=     5.0000

 total charge
# of ion       s       p       d       f       tot
    1        2.083   6.129   2.234   0.052  10.498
   31        2.086   6.130   2.243   0.053  10.512
   32        2.085   6.127   2.236   0.053  10.500
   33        2.085   6.123   2.257   0.052  10.518
   34        2.087   6.134   2.235   0.053  10.509

 magnetization (x)
# of ion       s       p       d       f       tot
    1        0.003   0.005   0.877   0.000   0.886
   31        0.003   0.005   0.908   0.000   0.917
   32        0.003   0.005   0.906   0.000   0.914
   33        0.003   0.005   0.914   0.000   0.922
   34        0.003   0.005   0.904   0.000   0.913
```

Self-consistent, with LDAUU = 0.2 and LDAUJ = -0.2:

```
DAV:  10    -0.338227470917E+03    0.13559E-05   -0.49398E-07  3520   0.706E-03    0.914E-04
DAV:  11    -0.338227470668E+03    0.24895E-06   -0.42448E-07  3520   0.733E-03
   1 F= -.33822747E+03 E0= -.33822747E+03  d E =-.461239E-30  mag=     5.0000

spin component  1
  0.4022 -0.0935 -0.2268 -0.0712 -0.0438
 -0.0935  0.2296  0.1663  0.0565  0.0125
 -0.2268  0.1663  0.6598  0.1160  0.0344
 -0.0712  0.0565  0.1160  0.1861  0.0138
 -0.0438  0.0125  0.0344  0.0138  0.1564
spin component  2
  0.1806  0.0177  0.0694  0.0078 -0.0171
  0.0177  0.1318 -0.0233  0.0237 -0.0042
  0.0694 -0.0233  0.1045 -0.0197 -0.0121
  0.0078  0.0237 -0.0197  0.1163 -0.0017
 -0.0171 -0.0042 -0.0121 -0.0017  0.1017
```

The traces are 1.6341 + 0.6349 = 2.2690.

Self-consistent, with LDAUU = -0.2 and LDAUJ = 0.2:

```
DAV:   9    -0.337854768950E+03   -0.69585E-06   -0.57874E-07  3720   0.901E-03    0.128E-03
DAV:  10    -0.337854769238E+03   -0.28794E-06   -0.52389E-07  3550   0.738E-03
   1 F= -.33785477E+03 E0= -.33785477E+03  d E =-.725613E-30  mag=     5.0000

spin component  1
  0.3889 -0.0944 -0.2307 -0.0720 -0.0449
 -0.0944  0.2157  0.1683  0.0598  0.0132
 -0.2307  0.1683  0.6507  0.1172  0.0352
 -0.0720  0.0598  0.1172  0.1707  0.0130
 -0.0449  0.0132  0.0352  0.0130  0.1378
spin component  2
  0.1946  0.0189  0.0737  0.0084 -0.0172
  0.0189  0.1457 -0.0252  0.0234 -0.0044
  0.0737 -0.0252  0.1138 -0.0210 -0.0129
  0.0084  0.0234 -0.0210  0.1303 -0.0019
 -0.0172 -0.0044 -0.0129 -0.0019  0.1156
```

The traces are 1.5638 + 0.7000 = 2.2638.

For shifts of ±0.2 eV, χ₀ = (2.292 − 2.192) / 0.4 = 0.25000 and χ = (2.2808 − 2.2508) / 0.4 = 0.07500 electrons per eV. So U = 1/χ − 1/χ₀ = 13.33 − 4.00 = 9.33 eV, which the rounding of the printed numbers leaves uncertain by 0.06.

The energy falls by Nα + χα²/2, so the last cycles' energies give the same quantities by another road: χ₀ = (2 × (-338.0343270) − (-338.4926109) − (-337.5861291)) / 0.2² = 0.25215, and χ = (2 × (-338.0343263) − (-338.4889805) − (-337.5826957)) / 0.2² = 0.07559. From these U = 9.26 eV.

For shifts of ±0.1 eV, χ₀ = (2.266 − 2.216) / 0.2 = 0.25000 and χ = (2.2733 − 2.2582) / 0.2 = 0.07550 electrons per eV. So U = 1/χ − 1/χ₀ = 13.25 − 4.00 = 9.25 eV, which the rounding of the printed numbers leaves uncertain by 0.12.

The energy falls by Nα + χα²/2, so the last cycles' energies give the same quantities by another road: χ₀ = (2 × (-338.0343270) − (-338.2621754) − (-337.8089977)) / 0.1² = 0.25190, and χ = (2 × (-338.0343263) − (-338.2612810) − (-337.8081370)) / 0.1² = 0.07654. From these U = 9.09 eV.

For Hund's J the two spins are counted apart. With the density held they are half the sum and half the difference of the charge and the moment.

| Run | Lowering of ↑ (eV) | Of ↓ (eV) | ↑ electrons | ↓ electrons |
| --- | --- | --- | --- | --- |
| bare | 0.2 | 0.2 | 1.6135 | 0.6785 |
| bare | -0.2 | -0.2 | 1.5555 | 0.6365 |
| bare | 0.2 | -0.2 | 1.6135 | 0.6365 |
| bare | -0.2 | 0.2 | 1.5555 | 0.6785 |
| screened | 0.2 | 0.2 | 1.6077 | 0.6731 |
| screened | -0.2 | -0.2 | 1.5900 | 0.6608 |
| screened | 0.2 | -0.2 | 1.6341 | 0.6349 |
| screened | -0.2 | 0.2 | 1.5638 | 0.7000 |

Half the sum of the two kinds of shift's slopes is the answer to ↑ alone, and half their difference that to ↓ alone. With a row for each spin that answers and a column for each that is shifted, χ₀ = [[0.1450, 0.0000], [0.0000, 0.1050]] and χ = [[0.1100, -0.0658], [-0.0660, 0.0967]]. Then f = χ⁻¹ − χ₀⁻¹ = [[8.45, 10.43], [10.47, 7.93]] eV, and J = (f↑↓ + f↓↑ − f↑↑ − f↓↓) / 4 = 1.13 eV. With no numerical error f↑↓ and f↓↑ would be equal. That formula weighs the two spins equally. Under opposite shifts they really change by a = 0.1758 and b = -0.1627 per eV, and with those weights J = −((f↑↑ − f↓↑)a + (f↑↓ − f↓↓)b) / (2(a − b)) = 1.13 eV. The latter is the one quoted, and moving the printed numbers at random by their rounding moves it by 0.018 eV.

#### V (atom 31), in a cell of 68 atoms

The cell is the primitive one repeated 2×1×1, which puts the shifted atom's nearest image 9.04 Å away, and the k-mesh is 2×2×2. The shifted atom is made a species of its own, so these outputs number the ions anew, with it as ion 1. Of the other V, ion 60 lies 5.11 Å from it, ion 61 lies 4.96 Å from it, ion 62 lies 4.92 Å from it, ion 63 lies 4.95 Å from it, ion 64 lies 5.68 Å from it, ion 65 lies 3.83 Å from it, ion 66 lies 3.86 Å from it, ion 67 lies 5.57 Å from it, ion 68 lies 5.33 Å from it.

The main lines of the ground state's input and its cycles, both from its last start if it needed several, the shell's occupation matrix for each spin, and the charges and moments:

```
ENCUT = 500
LASPH = True
LMAXMIX = 6
LREAL = False
EDIFF = 2.0399999999999998e-05
ISMEAR = 0
SIGMA = 0.03
ISPIN = 2
METAGGA = R2SCAN
LDAU = True
LDAUTYPE = 3
LDAUL = 2 -1 -1 2
LDAUU = 0 0 0 0
LDAUJ = 0 0 0 0
ISTART = 1
ICHARG = 0
```

```
       N       E                     dE             d eps       ncg     rms          rms(c)
DAV:   1    -0.676072119506E+03   -0.67607E+03   -0.33151E-06  7680   0.167E-02    0.174E-03
DAV:   2    -0.676072118902E+03    0.60361E-06   -0.18214E-06  7905   0.120E-02    0.157E-03
DAV:   3    -0.676072118812E+03    0.90084E-07   -0.11842E-06  7515   0.787E-03    0.153E-03
DAV:   4    -0.676072118750E+03    0.62777E-07   -0.79509E-07  7140   0.736E-03    0.149E-03
DAV:   5    -0.676072118655E+03    0.94202E-07   -0.57112E-07  7005   0.516E-03
   1 F= -.67607212E+03 E0= -.67607212E+03  d E =-.984598E-38  mag=    10.0000
```

```
spin component  1
  0.3957 -0.0939 -0.2289 -0.0716 -0.0444
 -0.0939  0.2226  0.1674  0.0583  0.0128
 -0.2289  0.1674  0.6555  0.1166  0.0348
 -0.0716  0.0583  0.1166  0.1783  0.0133
 -0.0444  0.0128  0.0348  0.0133  0.1468
spin component  2
  0.1876  0.0183  0.0716  0.0081 -0.0172
  0.0183  0.1386 -0.0243  0.0236 -0.0043
  0.0716 -0.0243  0.1091 -0.0204 -0.0125
  0.0081  0.0236 -0.0204  0.1231 -0.0018
 -0.0172 -0.0043 -0.0125 -0.0018  0.1085
```

```
 total charge
# of ion       s       p       d       f       tot
    1        2.083   6.129   2.240   0.052  10.504
   60        2.086   6.130   2.243   0.053  10.512
   61        2.085   6.127   2.233   0.053  10.497
   62        2.085   6.124   2.256   0.052  10.517
   63        2.087   6.134   2.235   0.053  10.509
   64        2.086   6.130   2.243   0.053  10.512
   65        2.085   6.127   2.233   0.053  10.497
   66        2.085   6.124   2.256   0.052  10.517
   67        2.087   6.134   2.235   0.053  10.509
   68        2.083   6.129   2.240   0.052  10.504

 magnetization (x)
# of ion       s       p       d       f       tot
    1        0.003   0.005   0.927   0.000   0.935
   60        0.003   0.005   0.908   0.000   0.917
   61        0.003   0.005   0.903   0.000   0.911
   62        0.003   0.005   0.913   0.000   0.921
   63        0.003   0.005   0.904   0.000   0.913
   64        0.003   0.005   0.908   0.000   0.917
   65        0.003   0.005   0.903   0.000   0.911
   66        0.003   0.005   0.913   0.000   0.921
   67        0.003   0.005   0.904   0.000   0.913
   68        0.003   0.005   0.927   0.000   0.935
```

The two traces add to 1.5989 + 0.6669 = 2.2658 d electrons. The table of charges is a slightly different projection, and has 2.240. A run with the density held has this input, and a self-consistent one ICHARG = 1 in place of 11:

```
ENCUT = 500
LASPH = True
LMAXMIX = 6
LREAL = False
EDIFF = 2.0399999999999998e-05
ISMEAR = 0
SIGMA = 0.03
ISPIN = 2
METAGGA = R2SCAN
LDAU = True
LDAUTYPE = 3
LDAUL = 2 -1 -1 2
LDAUU = 0.2 0.0 0.0 0.0
LDAUJ = 0.2 0.0 0.0 0.0
ISTART = 1
ICHARG = 11
```

With the density held, and LDAUU = 0 and LDAUJ = 0, which should give back the ground state:

```
DAV:   5    -0.676072118990E+03   -0.33993E-07   -0.34018E-07  6960   0.428E-03
DAV:   6    -0.676072119015E+03   -0.25415E-07   -0.25532E-07  6960   0.411E-03
   1 F= -.67607212E+03 E0= -.67607212E+03  d E =-.190598E-32  mag=    10.0000

 total charge
# of ion       s       p       d       f       tot
    1        2.083   6.129   2.240   0.052  10.504
   60        2.086   6.130   2.243   0.053  10.512
   61        2.085   6.127   2.233   0.053  10.497
   62        2.085   6.124   2.256   0.052  10.517
   63        2.087   6.134   2.235   0.053  10.509
   64        2.086   6.130   2.243   0.053  10.512
   65        2.085   6.127   2.233   0.053  10.497
   66        2.085   6.124   2.256   0.052  10.517
   67        2.087   6.134   2.235   0.053  10.509
   68        2.083   6.129   2.240   0.052  10.504

 magnetization (x)
# of ion       s       p       d       f       tot
    1        0.003   0.005   0.927   0.000   0.935
   60        0.003   0.005   0.908   0.000   0.917
   61        0.003   0.005   0.903   0.000   0.911
   62        0.003   0.005   0.913   0.000   0.921
   63        0.003   0.005   0.904   0.000   0.913
   64        0.003   0.005   0.908   0.000   0.917
   65        0.003   0.005   0.903   0.000   0.911
   66        0.003   0.005   0.913   0.000   0.921
   67        0.003   0.005   0.904   0.000   0.913
   68        0.003   0.005   0.927   0.000   0.935
```

With the density held, and LDAUU = 0.2 and LDAUJ = 0.2:

```
DAV:   5    -0.676530410508E+03   -0.13079E-06   -0.13046E-06  7770   0.771E-03
DAV:   6    -0.676530410599E+03   -0.91721E-07   -0.91568E-07  7140   0.666E-03
   1 F= -.67653041E+03 E0= -.67653041E+03  d E =-.235489E-32  mag=    10.0000

 total charge
# of ion       s       p       d       f       tot
    1        2.083   6.129   2.292   0.052  10.556
   60        2.086   6.130   2.243   0.053  10.512
   61        2.085   6.127   2.233   0.053  10.497
   62        2.085   6.124   2.256   0.052  10.517
   63        2.087   6.134   2.235   0.053  10.509
   64        2.086   6.130   2.243   0.053  10.512
   65        2.085   6.127   2.229   0.053  10.494
   66        2.085   6.123   2.255   0.052  10.515
   67        2.087   6.134   2.235   0.053  10.509
   68        2.083   6.129   2.240   0.052  10.504

 magnetization (x)
# of ion       s       p       d       f       tot
    1        0.003   0.005   0.935   0.000   0.944
   60        0.003   0.005   0.908   0.000   0.917
   61        0.003   0.005   0.903   0.000   0.911
   62        0.003   0.005   0.913   0.000   0.921
   63        0.003   0.005   0.904   0.000   0.913
   64        0.003   0.005   0.908   0.000   0.917
   65        0.003   0.005   0.899   0.000   0.908
   66        0.003   0.005   0.911   0.000   0.920
   67        0.003   0.005   0.904   0.000   0.913
   68        0.003   0.005   0.927   0.000   0.935
```

With the density held, and LDAUU = -0.2 and LDAUJ = -0.2:

```
DAV:   5    -0.675623916520E+03   -0.15640E-06   -0.15669E-06  7785   0.838E-03
DAV:   6    -0.675623916631E+03   -0.11170E-06   -0.11155E-06  6960   0.715E-03
   1 F= -.67562392E+03 E0= -.67562392E+03  d E =-.175572E-32  mag=    10.0000

 total charge
# of ion       s       p       d       f       tot
    1        2.083   6.129   2.192   0.052  10.456
   60        2.086   6.130   2.243   0.053  10.512
   61        2.085   6.127   2.233   0.053  10.498
   62        2.085   6.124   2.256   0.052  10.517
   63        2.087   6.134   2.235   0.053  10.509
   64        2.086   6.130   2.243   0.053  10.512
   65        2.085   6.127   2.236   0.053  10.500
   66        2.085   6.124   2.257   0.052  10.518
   67        2.087   6.134   2.235   0.053  10.509
   68        2.083   6.129   2.240   0.052  10.504

 magnetization (x)
# of ion       s       p       d       f       tot
    1        0.003   0.005   0.919   0.000   0.928
   60        0.003   0.005   0.908   0.000   0.917
   61        0.003   0.005   0.903   0.000   0.911
   62        0.003   0.005   0.913   0.000   0.921
   63        0.003   0.005   0.904   0.000   0.913
   64        0.003   0.005   0.908   0.000   0.917
   65        0.003   0.005   0.906   0.000   0.914
   66        0.003   0.005   0.914   0.000   0.922
   67        0.003   0.005   0.904   0.000   0.913
   68        0.003   0.005   0.927   0.000   0.935
```

Self-consistent, with LDAUU = 0.2 and LDAUJ = 0.2:

```
DAV:  10    -0.676526833160E+03   -0.46798E-04   -0.88206E-05 12570   0.892E-02    0.529E-02
DAV:  11    -0.676526840678E+03   -0.75183E-05   -0.35854E-05 10500   0.371E-02
   1 F= -.67652684E+03 E0= -.67652684E+03  d E =-.999281E-30  mag=    10.0000

spin component  1
  0.3973 -0.0938 -0.2285 -0.0715 -0.0443
 -0.0938  0.2244  0.1672  0.0580  0.0127
 -0.2285  0.1672  0.6568  0.1165  0.0348
 -0.0715  0.0580  0.1165  0.1802  0.0135
 -0.0443  0.0127  0.0348  0.0135  0.1491
spin component  2
  0.1889  0.0184  0.0720  0.0082 -0.0173
  0.0184  0.1400 -0.0245  0.0238 -0.0043
  0.0720 -0.0245  0.1101 -0.0205 -0.0126
  0.0082  0.0238 -0.0205  0.1244 -0.0018
 -0.0173 -0.0043 -0.0126 -0.0018  0.1096
```

The traces are 1.6078 + 0.6730 = 2.2808.

Self-consistent, with LDAUU = -0.2 and LDAUJ = -0.2:

```
DAV:   9    -0.675620484869E+03   -0.32041E-05   -0.19790E-06  6960   0.162E-02    0.380E-02
DAV:  10    -0.675620474781E+03    0.10088E-04   -0.17449E-05  8700   0.496E-02
   1 F= -.67562047E+03 E0= -.67562047E+03  d E =-.283417E-30  mag=    10.0000

spin component  1
  0.3940 -0.0941 -0.2292 -0.0717 -0.0445
 -0.0941  0.2209  0.1677  0.0586  0.0129
 -0.2292  0.1677  0.6542  0.1168  0.0348
 -0.0717  0.0586  0.1168  0.1764  0.0132
 -0.0445  0.0129  0.0348  0.0132  0.1445
spin component  2
  0.1863  0.0182  0.0713  0.0080 -0.0172
  0.0182  0.1373 -0.0241  0.0234 -0.0043
  0.0713 -0.0241  0.1082 -0.0202 -0.0124
  0.0080  0.0234 -0.0202  0.1219 -0.0018
 -0.0172 -0.0043 -0.0124 -0.0018  0.1074
```

The traces are 1.5900 + 0.6611 = 2.2511.

With the density held, and LDAUU = 0.2 and LDAUJ = -0.2:

```
DAV:   5    -0.676263555139E+03   -0.13926E-06   -0.13925E-06  7740   0.788E-03
DAV:   6    -0.676263555237E+03   -0.98196E-07   -0.97916E-07  6960   0.692E-03
   1 F= -.67626356E+03 E0= -.67626356E+03  d E =-.190879E-32  mag=    10.0000

 total charge
# of ion       s       p       d       f       tot
    1        2.083   6.129   2.250   0.052  10.514
   60        2.086   6.130   2.243   0.053  10.512
   61        2.085   6.127   2.233   0.053  10.497
   62        2.085   6.124   2.256   0.052  10.517
   63        2.087   6.134   2.235   0.053  10.509
   64        2.086   6.130   2.243   0.053  10.512
   65        2.085   6.127   2.229   0.053  10.494
   66        2.085   6.124   2.255   0.052  10.515
   67        2.087   6.134   2.235   0.053  10.509
   68        2.083   6.129   2.240   0.052  10.504

 magnetization (x)
# of ion       s       p       d       f       tot
    1        0.003   0.005   0.977   0.000   0.986
   60        0.003   0.005   0.908   0.000   0.917
   61        0.003   0.005   0.903   0.000   0.911
   62        0.003   0.005   0.913   0.000   0.921
   63        0.003   0.005   0.904   0.000   0.913
   64        0.003   0.005   0.908   0.000   0.917
   65        0.003   0.005   0.899   0.000   0.908
   66        0.003   0.005   0.911   0.000   0.920
   67        0.003   0.005   0.904   0.000   0.913
   68        0.003   0.005   0.927   0.000   0.935
```

With the density held, and LDAUU = -0.2 and LDAUJ = 0.2:

```
DAV:   5    -0.675890771888E+03   -0.14778E-06   -0.14789E-06  7815   0.821E-03
DAV:   6    -0.675890771993E+03   -0.10512E-06   -0.10520E-06  7140   0.689E-03
   1 F= -.67589077E+03 E0= -.67589077E+03  d E =-.175572E-32  mag=    10.0000

 total charge
# of ion       s       p       d       f       tot
    1        2.083   6.129   2.234   0.052  10.498
   60        2.086   6.130   2.243   0.053  10.512
   61        2.085   6.127   2.233   0.053  10.498
   62        2.085   6.124   2.256   0.052  10.517
   63        2.087   6.134   2.235   0.053  10.509
   64        2.086   6.130   2.243   0.053  10.512
   65        2.085   6.127   2.236   0.053  10.500
   66        2.085   6.124   2.257   0.052  10.518
   67        2.087   6.134   2.235   0.053  10.509
   68        2.083   6.129   2.240   0.052  10.504

 magnetization (x)
# of ion       s       p       d       f       tot
    1        0.003   0.005   0.877   0.000   0.886
   60        0.003   0.005   0.908   0.000   0.917
   61        0.003   0.005   0.903   0.000   0.911
   62        0.003   0.005   0.913   0.000   0.921
   63        0.003   0.005   0.904   0.000   0.913
   64        0.003   0.005   0.908   0.000   0.917
   65        0.003   0.005   0.906   0.000   0.914
   66        0.003   0.005   0.914   0.000   0.922
   67        0.003   0.005   0.904   0.000   0.913
   68        0.003   0.005   0.927   0.000   0.935
```

Self-consistent, with LDAUU = 0.2 and LDAUJ = -0.2:

```
DAV:   9    -0.676265267381E+03   -0.22330E-05   -0.10084E-05  7245   0.187E-02    0.818E-03
DAV:  10    -0.676265264731E+03    0.26503E-05   -0.64230E-06  6960   0.197E-02
   1 F= -.67626526E+03 E0= -.67626526E+03  d E =-.289908E-30  mag=    10.0000

spin component  1
  0.4022 -0.0935 -0.2268 -0.0712 -0.0438
 -0.0935  0.2296  0.1664  0.0566  0.0125
 -0.2268  0.1664  0.6598  0.1160  0.0344
 -0.0712  0.0566  0.1160  0.1860  0.0138
 -0.0438  0.0125  0.0344  0.0138  0.1562
spin component  2
  0.1807  0.0177  0.0695  0.0078 -0.0172
  0.0177  0.1318 -0.0233  0.0238 -0.0042
  0.0695 -0.0233  0.1046 -0.0197 -0.0121
  0.0078  0.0238 -0.0197  0.1163 -0.0018
 -0.0172 -0.0042 -0.0121 -0.0018  0.1016
```

The traces are 1.6338 + 0.6350 = 2.2688.

Self-consistent, with LDAUU = -0.2 and LDAUJ = 0.2:

```
DAV:   9    -0.675892538930E+03   -0.21679E-06   -0.90583E-06  7050   0.188E-02    0.646E-03
DAV:  10    -0.675892540005E+03   -0.10746E-05   -0.65475E-06  6960   0.195E-02
   1 F= -.67589254E+03 E0= -.67589254E+03  d E =-.497981E-30  mag=    10.0000

spin component  1
  0.3888 -0.0944 -0.2308 -0.0720 -0.0448
 -0.0944  0.2157  0.1684  0.0597  0.0131
 -0.2308  0.1684  0.6507  0.1172  0.0352
 -0.0720  0.0597  0.1172  0.1707  0.0130
 -0.0448  0.0131  0.0352  0.0130  0.1379
spin component  2
  0.1946  0.0189  0.0737  0.0084 -0.0172
  0.0189  0.1457 -0.0252  0.0234 -0.0044
  0.0737 -0.0252  0.1138 -0.0210 -0.0129
  0.0084  0.0234 -0.0210  0.1303 -0.0019
 -0.0172 -0.0044 -0.0129 -0.0019  0.1156
```

The traces are 1.5638 + 0.7000 = 2.2638.

For shifts of ±0.2 eV, χ₀ = (2.292 − 2.192) / 0.4 = 0.25000 and χ = (2.2808 − 2.2511) / 0.4 = 0.07425 electrons per eV. So U = 1/χ − 1/χ₀ = 13.47 − 4.00 = 9.47 eV, which the rounding of the printed numbers leaves uncertain by 0.06.

The energy falls by Nα + χα²/2, so the last cycles' energies give the same quantities by another road: χ₀ = (2 × (-676.0721190) − (-676.5304106) − (-675.6239166)) / 0.2² = 0.25223, and χ = (2 × (-676.0721187) − (-676.5268407) − (-675.6204748)) / 0.2² = 0.07695. From these U = 9.03 eV.

For Hund's J the two spins are counted apart. With the density held they are half the sum and half the difference of the charge and the moment.

| Run | Lowering of ↑ (eV) | Of ↓ (eV) | ↑ electrons | ↓ electrons |
| --- | --- | --- | --- | --- |
| bare | 0.2 | 0.2 | 1.6135 | 0.6785 |
| bare | -0.2 | -0.2 | 1.5555 | 0.6365 |
| bare | 0.2 | -0.2 | 1.6135 | 0.6365 |
| bare | -0.2 | 0.2 | 1.5555 | 0.6785 |
| screened | 0.2 | 0.2 | 1.6078 | 0.6730 |
| screened | -0.2 | -0.2 | 1.5900 | 0.6611 |
| screened | 0.2 | -0.2 | 1.6338 | 0.6350 |
| screened | -0.2 | 0.2 | 1.5638 | 0.7000 |

Half the sum of the two kinds of shift's slopes is the answer to ↑ alone, and half their difference that to ↓ alone. With a row for each spin that answers and a column for each that is shifted, χ₀ = [[0.1450, 0.0000], [0.0000, 0.1050]] and χ = [[0.1097, -0.0653], [-0.0664, 0.0961]]. Then f = χ⁻¹ − χ₀⁻¹ = [[8.56, 10.49], [10.67, 8.12]] eV, and J = (f↑↓ + f↓↑ − f↑↑ − f↓↓) / 4 = 1.12 eV. With no numerical error f↑↓ and f↓↑ would be equal. That formula weighs the two spins equally. Under opposite shifts they really change by a = 0.1750 and b = -0.1625 per eV, and with those weights J = −((f↑↑ − f↓↑)a + (f↑↓ − f↓↓)b) / (2(a − b)) = 1.12 eV. The latter is the one quoted, and moving the printed numbers at random by their rounding moves it by 0.018 eV.

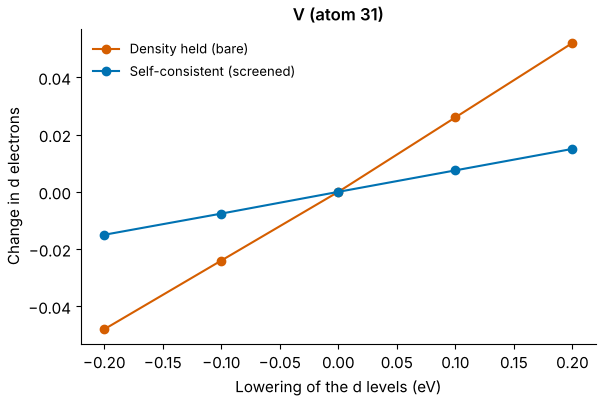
The electrons that one atom's shell gains as its levels are lowered, in the cell of 34 atoms. U is the inverse slope of the screened line less that of the bare one.

#### Results of the linear response

V (atom 31) has U = 9.47 eV in the cell of 68 atoms, from the counts. Its errors are 0.06 eV from the printed digits, 0.44 eV from the difference between counts and energies, 0.17 eV from halving the shift (by the energies), 0.13 eV from the change from the smaller cell, or 0.49 eV in quadrature. Its J is 1.12 ± 0.02 eV, with 0.02 from the printed digits, 0.00 from the weighting of the spins, 0.01 from the cell.

### The U that is adopted

All of this crystal's polymorphs share one U for each element, so that their results can be compared. It was fixed on polymorph S7, and is rounded to 0.1 eV. The moment on V gives no firm U, so it takes the U that matches HSE06's gap.

| Element | U (eV) | Fixed by |
| --- | --- | --- |
| V | 4.5 | HSE06's gap |

### Wall times of this state's scan and responses

```
VASP, HSE06, begun from r²SCAN+U's orbitals: 34 atoms, 3×2×2 k-mesh, 6646 s with any restarts, on up to 60 CPU cores
VASP, r²SCAN's ground state, from free atoms: 34 atoms, 3×2×2 k-mesh, 306 s with any restarts, on 60 CPU cores
VASP, r²SCAN, with the density held, after a shift of 0 eV on atom 31: 34 atoms, 3×2×2 k-mesh, 42 s with any restarts, on 60 CPU cores
VASP, r²SCAN, with the density held, after a shift of 0.2 eV on atom 31: 34 atoms, 3×2×2 k-mesh, 52 s with any restarts, on 60 CPU cores
VASP, r²SCAN, with the density held, after a shift of -0.2 eV on atom 31: 34 atoms, 3×2×2 k-mesh, 51 s with any restarts, on 60 CPU cores
VASP, r²SCAN, self-consistent, after a shift of 0.2 eV on atom 31: 34 atoms, 3×2×2 k-mesh, 137 s with any restarts, on 60 CPU cores
VASP, r²SCAN, self-consistent, after a shift of -0.2 eV on atom 31: 34 atoms, 3×2×2 k-mesh, 150 s with any restarts, on 60 CPU cores
VASP, r²SCAN, with the density held, after a shift of 0.1 eV on atom 31: 34 atoms, 3×2×2 k-mesh, 51 s with any restarts, on 60 CPU cores
VASP, r²SCAN, with the density held, after a shift of -0.1 eV on atom 31: 34 atoms, 3×2×2 k-mesh, 61 s with any restarts, on 60 CPU cores
VASP, r²SCAN, self-consistent, after a shift of 0.1 eV on atom 31: 34 atoms, 3×2×2 k-mesh, 144 s with any restarts, on 60 CPU cores
VASP, r²SCAN, self-consistent, after a shift of -0.1 eV on atom 31: 34 atoms, 3×2×2 k-mesh, 146 s with any restarts, on 60 CPU cores
VASP, r²SCAN, with the density held, after opposite shifts of 0.2 eV on atom 31: 34 atoms, 3×2×2 k-mesh, 54 s with any restarts, on 60 CPU cores
VASP, r²SCAN, with the density held, after opposite shifts of -0.2 eV on atom 31: 34 atoms, 3×2×2 k-mesh, 63 s with any restarts, on 60 CPU cores
VASP, r²SCAN, self-consistent, after opposite shifts of 0.2 eV on atom 31: 34 atoms, 3×2×2 k-mesh, 134 s with any restarts, on 60 CPU cores
VASP, r²SCAN, self-consistent, after opposite shifts of -0.2 eV on atom 31: 34 atoms, 3×2×2 k-mesh, 125 s with any restarts, on 60 CPU cores
```

### Limits

The open shells' moments start parallel. That need not be the lowest spin order, so gaps in another order or on another k-mesh will differ. There is no spin–orbit coupling, and the atoms are held where r²SCAN+rVV10 put them. The runs leave out rVV10. A U belongs to the projectors on which it acts, here those of VASP's V_sv_GW, and doesn't carry over to another code or another PAW file. Only the atoms named were shifted. Any other kind of site may answer differently, which the errors leave out. A matched U is a fit to HSE06, and the linear response's is a curvature of r²SCAN's energy, so the two need not agree, and neither's error covers their difference. The moment on V changes by only 0.0072 μB per eV, so it fixes the Hubbard U poorly. 1 of the 5 V atoms never reach HSE06's moment, and the error of that match leaves them out. The gap reaches half of HSE06's only at U = 1.5 eV, above the U that matches V's moment.

## Charges and bonding of Sr3V5F26 in polymorph S7

It is one ordered structure, in space group P1.

Bader's analysis divides space at the surfaces across which the electron density has no gradient, so that each nucleus has a basin. The basins were found in the density of all electrons, rebuilt from the projector-augmented waves, with the weights of Yu and Trinkle in critic2. The smooth valence density was then added up in them, since a grid can't resolve the cusps at the nuclei.

The cell has 34 atoms, and these vectors in Å, which fix the axes x, y and z and all fractional coordinates: a₁ = (5.3012, 0.0242, 0.0230); a₂ = (-2.1208, 8.7756, -0.0414); a₃ = (-0.3572, -3.3868, 9.8211). The density is that of r²SCAN+rVV10 in VASP at 600 eV, on a 5×3×3 mesh of k-points, and is tabulated on a grid of 80×144×150 points. A Hubbard U − J of 4.5 eV on the d shell of V is added, as calculated in VASP for this composition, chosen within the range tried to match HSE06's gap, and the structure is kept as it was relaxed, without a U and with the relaxation's own spins. The spins are parallel, as in the relaxation, which need not be the lowest order.

```
       N       E                     dE             d eps       ncg     rms          rms(c)
DAV:   1     0.739533211693E+04    0.73953E+04   -0.13451E+05 17511   0.205E+03
DAV:   2     0.125947369881E+04   -0.61359E+04   -0.59230E+04 22470   0.117E+03
DAV:   3    -0.172995625344E+03   -0.14325E+04   -0.13340E+04 30048   0.594E+02
DAV:   4    -0.455485598747E+03   -0.28249E+03   -0.27555E+03 31962   0.339E+02
DAV:   5    -0.489460726404E+03   -0.33975E+02   -0.33180E+02 32007   0.103E+02
DAV:   6    -0.494485288417E+03   -0.50246E+01   -0.48333E+01 31971   0.442E+01    0.554E+01
DAV:   7    -0.320188738670E+03    0.17430E+03   -0.12844E+02 28695   0.812E+01    0.305E+01
DAV:   8    -0.311985837487E+03    0.82029E+01   -0.75610E+01 30657   0.590E+01    0.217E+01
DAV:   9    -0.314035302550E+03   -0.20495E+01   -0.88881E+00 31098   0.240E+01    0.206E+01
DAV:  10    -0.314844146921E+03   -0.80884E+00   -0.16800E+00 31917   0.103E+01    0.152E+01
DAV:  11    -0.315478476960E+03   -0.63433E+00   -0.11165E+00 29982   0.121E+01    0.561E+00
DAV:  12    -0.315612020806E+03   -0.13354E+00   -0.33710E-01 31008   0.459E+00    0.269E+00
DAV:  13    -0.315671129083E+03   -0.59108E-01   -0.91098E-02 30549   0.377E+00    0.146E+00
DAV:  14    -0.315681560079E+03   -0.10431E-01   -0.21595E-02 30630   0.122E+00    0.105E+00
DAV:  15    -0.315681924760E+03   -0.36468E-03   -0.69569E-03 29946   0.122E+00    0.310E-01
DAV:  16    -0.315682947826E+03   -0.10231E-02   -0.19705E-03 30360   0.452E-01    0.211E-01
DAV:  17    -0.315683397867E+03   -0.45004E-03   -0.44161E-04 31575   0.213E-01    0.154E-01
DAV:  18    -0.315684129609E+03   -0.73174E-03   -0.35702E-04 22008   0.226E-01    0.136E-01
DAV:  19    -0.315685414963E+03   -0.12854E-02   -0.14917E-03 29937   0.378E-01    0.118E-01
DAV:  20    -0.315686171295E+03   -0.75633E-03   -0.67693E-04 23277   0.264E-01    0.108E-01
DAV:  21    -0.315687425720E+03   -0.12544E-02   -0.24462E-03 28623   0.507E-01    0.964E-02
DAV:  22    -0.315688479706E+03   -0.10540E-02   -0.29289E-03 27264   0.515E-01    0.768E-02
DAV:  23    -0.315689342705E+03   -0.86300E-03   -0.32366E-03 30072   0.551E-01    0.621E-02
DAV:  24    -0.315689932731E+03   -0.59003E-03   -0.21922E-03 26661   0.451E-01    0.488E-02
DAV:  25    -0.315690313879E+03   -0.38115E-03   -0.19188E-03 27912   0.416E-01    0.385E-02
DAV:  26    -0.315690526720E+03   -0.21284E-03   -0.38800E-04 20982   0.162E-01    0.307E-02
DAV:  27    -0.315690625752E+03   -0.99032E-04   -0.30493E-04 21144   0.158E-01    0.252E-02
DAV:  28    -0.315690691180E+03   -0.65428E-04   -0.14366E-04 19164   0.924E-02    0.214E-02
DAV:  29    -0.315690740381E+03   -0.49201E-04   -0.13021E-04 16608   0.113E-01    0.180E-02
DAV:  30    -0.315690774980E+03   -0.34599E-04   -0.98875E-05 18156   0.831E-02    0.159E-02
DAV:  31    -0.315690803140E+03   -0.28160E-04   -0.16382E-04 16869   0.127E-01    0.127E-02
DAV:  32    -0.315690826358E+03   -0.23218E-04   -0.27330E-04 21621   0.131E-01    0.108E-02
DAV:  33    -0.315690856674E+03   -0.30316E-04   -0.73442E-05 15384   0.616E-02    0.889E-03
DAV:  34    -0.315690862388E+03   -0.57144E-05   -0.97062E-06 11280   0.425E-02
   1 F= -.31569086E+03 E0= -.31569086E+03  d E =-.289599E-26  mag=     5.0000
```

This is critic2's table, with the atoms in order of atomic number. Volumes are in bohr³, each of 0.14818 Å³. The last column has the valence electrons in each basin, and the columns cp, ncp and mult, which label the sites, aren't used. Nor are Pop and Lap, the sums of the whole density and its Laplacian, which the cusps spoil.

```
* Integrated atomic properties
# Integrable properties 1 to 4
# Id   cp   ncp   Name  Z   mult     Volume            Pop             Lap          electrons
  1    1    1      F    9   --   8.67962277E+01  9.80181900E+00 -2.55829176E+00  7.76141508E+00
  2    2    2      F    9   --   9.77786708E+01  9.70753330E+00 -1.38783402E-01  7.73107931E+00
  3    3    3      F    9   --   9.99872805E+01  9.69502239E+00 -1.89875129E-01  7.69312955E+00
  4    4    4      F    9   --   1.01176118E+02  9.77560427E+00 -4.00720998E-01  7.57031353E+00
  5    5    5      F    9   --   1.02203576E+02  9.71311683E+00 -2.06738334E-01  7.69545049E+00
  6    6    6      F    9   --   1.03849195E+02  9.67207327E+00 -9.53746135E-02  7.72597362E+00
  7    7    7      F    9   --   9.15637855E+01  9.65531089E+00 -1.56422998E-02  7.70115589E+00
  8    8    8      F    9   --   9.74893511E+01  9.69703052E+00 -1.26733874E-01  7.71182044E+00
  9    9    9      F    9   --   9.33750518E+01  9.75400053E+00  5.21956708E-01  7.65543935E+00
  10   10   10     F    9   --   1.06042106E+02  9.67600590E+00  2.57632772E-01  7.69484936E+00
  11   11   11     F    9   --   1.14734258E+02  9.54168089E+00  1.38980223E-01  7.57902910E+00
  12   12   12     F    9   --   9.86804605E+01  9.64963485E+00 -4.72662144E-01  7.69286425E+00
  13   13   13     F    9   --   9.07240175E+01  9.68219337E+00 -1.03422602E+00  7.74324266E+00
  14   14   14     F    9   --   9.53041674E+01  9.71335001E+00 -8.24021557E-01  7.74081018E+00
  15   15   15     F    9   --   9.29222467E+01  9.66558129E+00  7.01446642E-03  7.67367733E+00
  16   16   16     F    9   --   9.52089411E+01  9.66669079E+00  3.02436159E-01  7.71864633E+00
  17   17   17     F    9   --   9.23250484E+01  9.58033550E+00 -2.40321385E+00  7.64210722E+00
  18   18   18     F    9   --   9.30635505E+01  9.70696780E+00  1.23940678E+00  7.74384225E+00
  19   19   19     F    9   --   8.44929839E+01  9.66546243E+00  8.63681393E-02  7.72230321E+00
  20   20   20     F    9   --   9.54360743E+01  9.74599447E+00 -6.35324107E-01  7.70774600E+00
  21   21   21     F    9   --   9.10891333E+01  9.71411370E+00  4.12338739E-01  7.70045971E+00
  22   22   22     F    9   --   1.01654012E+02  9.63134128E+00  4.78175649E-01  7.64846430E+00
  23   23   23     F    9   --   9.81909906E+01  9.63688243E+00 -3.26654276E-01  7.67331938E+00
  24   24   24     F    9   --   1.07524297E+02  9.62768014E+00  9.78494159E-01  7.65253525E+00
  25   25   25     F    9   --   9.57124947E+01  9.66976298E+00 -1.49015624E+00  7.67920983E+00
  26   26   26     F    9   --   9.68835785E+01  9.63391035E+00  2.36074527E-01  7.66828283E+00
  27   27   27     V    23  --   4.36530359E+01  2.18136945E+01  1.79143476E+00  1.04809961E+01
  28   28   28     V    23  --   4.36190050E+01  1.95750593E+01  4.09299654E-01  1.04634745E+01
  29   29   29     V    23  --   4.43984798E+01  1.99985725E+01  1.09552024E+00  1.04842712E+01
  30   30   30     V    23  --   4.27208169E+01  1.98749427E+01  7.92693855E-01  1.04732268E+01
  31   31   31     V    23  --   4.38259000E+01  1.99764600E+01  1.08741551E+00  1.04827183E+01
  32   32   32     Sr   38  --   1.15065730E+02  3.47793259E+01 -1.60386529E-02  8.22136825E+00
  33   33   33     Sr   38  --   1.15311442E+02  3.57491397E+01  1.60846059E+00  8.23508556E+00
  34   34   34     Sr   38  --   1.10408774E+02  4.12085918E+01 -5.09245678E-01  8.23169469E+00
------------------------------------------------------------------------------------------------
  Sum                            3.08321080E+03  4.64654886E+02  8.05910894E-13  2.77000002E+02
```

critic2 took 4.1 s, reading the grids included, with 16 threads (Intel(R) Xeon(R) Processor).

The basins hold 277.000 of the cell's 277 valence electrons, and fill 456.88 of its 456.88 Å³. An atom's charge is the valence count that the calculation gives it, less the electrons N in its basin. Its radius is that of a sphere of the basin's volume.

The moments are sums of VASP's spin density in soft-edged spheres round the atoms, as large as can be without overlapping (radii V 0.78 Å). They miss the spin between the spheres, so they can lie below VASP's projected moments.

| Site | Atoms | Fractional position | Valence | N | Charge (e) | Volume (Å³) | Radius (Å) | Moment in a sphere (μB) |
| --- | --- | --- | --- | --- | --- | --- | --- | --- |
| Sr1 | 1 | 0.539 0.787 0.850 | 10 | 8.221 | +1.779 | 17.05 | 1.60 | 0.00 |
| Sr2 | 1 | 0.436 0.325 0.457 | 10 | 8.235 | +1.765 | 17.09 | 1.60 | 0.00 |
| Sr3 | 1 | 0.447 0.445 0.066 | 10 | 8.232 | +1.768 | 16.36 | 1.57 | 0.00 |
| V1 | 1 | 0.977 0.436 0.766 | 13 | 10.481 | +2.519 | 6.47 | 1.16 | +0.76 |
| V2 | 1 | 0.154 0.052 0.704 | 13 | 10.463 | +2.537 | 6.46 | 1.16 | +0.76 |
| V3 | 1 | 0.037 0.814 0.157 | 13 | 10.484 | +2.516 | 6.58 | 1.16 | +0.77 |
| V4 | 1 | 0.834 0.183 0.159 | 13 | 10.473 | +2.527 | 6.33 | 1.15 | +0.76 |
| V5 | 1 | 0.670 0.696 0.440 | 13 | 10.483 | +2.517 | 6.49 | 1.16 | +0.77 |
| F1 | 1 | 0.323 0.511 0.859 | 7 | 7.761 | -0.761 | 12.86 | 1.45 | +0.01 |
| F2 | 1 | 0.544 0.651 0.593 | 7 | 7.731 | -0.731 | 14.49 | 1.51 | +0.02 |
| F3 | 1 | 0.209 0.659 0.145 | 7 | 7.693 | -0.693 | 14.82 | 1.52 | +0.01 |
| F4 | 1 | 0.187 0.958 0.307 | 7 | 7.570 | -0.570 | 14.99 | 1.53 | -0.04 |
| F5 | 1 | 0.362 0.921 0.714 | 7 | 7.696 | -0.696 | 15.15 | 1.53 | +0.02 |
| F6 | 1 | 0.934 0.197 0.704 | 7 | 7.726 | -0.726 | 15.39 | 1.54 | +0.01 |
| F7 | 1 | 0.827 0.386 0.163 | 7 | 7.701 | -0.701 | 13.57 | 1.48 | +0.01 |
| F8 | 1 | 0.935 0.878 0.545 | 7 | 7.712 | -0.712 | 14.45 | 1.51 | +0.02 |
| F9 | 1 | 0.653 0.091 0.994 | 7 | 7.655 | -0.655 | 13.84 | 1.49 | -0.02 |
| F10 | 1 | 0.001 0.242 0.329 | 7 | 7.695 | -0.695 | 15.71 | 1.55 | -0.02 |
| F11 | 1 | 0.458 0.814 0.435 | 7 | 7.579 | -0.579 | 17.00 | 1.60 | -0.04 |
| F12 | 1 | 0.005 0.650 0.795 | 7 | 7.693 | -0.693 | 14.62 | 1.52 | +0.01 |
| F13 | 1 | 0.793 0.717 0.270 | 7 | 7.743 | -0.743 | 13.44 | 1.48 | +0.01 |
| F14 | 1 | 0.820 0.961 0.147 | 7 | 7.741 | -0.741 | 14.12 | 1.50 | +0.01 |
| F15 | 1 | 0.348 0.211 0.848 | 7 | 7.674 | -0.674 | 13.77 | 1.49 | +0.01 |
| F16 | 1 | 0.533 0.171 0.244 | 7 | 7.719 | -0.719 | 14.11 | 1.50 | +0.01 |
| F17 | 1 | 0.870 0.407 0.917 | 7 | 7.642 | -0.642 | 13.68 | 1.48 | -0.03 |
| F18 | 1 | 0.422 0.510 0.325 | 7 | 7.744 | -0.744 | 13.79 | 1.49 | +0.01 |
| F19 | 1 | 0.767 0.682 0.024 | 7 | 7.722 | -0.722 | 12.52 | 1.44 | -0.01 |
| F20 | 1 | 0.146 0.208 0.087 | 7 | 7.708 | -0.708 | 14.14 | 1.50 | +0.01 |
| F21 | 1 | 0.650 0.395 0.682 | 7 | 7.700 | -0.700 | 13.50 | 1.48 | +0.02 |
| F22 | 1 | 0.313 0.117 0.577 | 7 | 7.649 | -0.649 | 15.06 | 1.53 | -0.03 |
| F23 | 1 | 0.232 0.872 0.034 | 7 | 7.673 | -0.673 | 14.55 | 1.51 | +0.01 |
| F24 | 1 | 0.869 0.561 0.441 | 7 | 7.652 | -0.652 | 15.93 | 1.56 | -0.03 |
| F25 | 1 | 0.115 0.414 0.607 | 7 | 7.679 | -0.679 | 14.18 | 1.50 | -0.02 |
| F26 | 1 | 0.931 0.964 0.801 | 7 | 7.668 | -0.668 | 14.36 | 1.51 | -0.02 |

For an error bar the charges were found again in r²SCAN+U with lighter settings: 500 eV, a 2×1×1 mesh, a grid of 64×108×128 points and no rVV10.

```
* Integrated atomic properties
# Integrable properties 1 to 4
# Id   cp   ncp   Name  Z   mult     Volume            Pop             Lap          electrons
  1    1    1      F    9   --   8.66984047E+01  9.73972901E+00  5.55728365E-02  7.76067795E+00
  2    2    2      F    9   --   9.78032343E+01  9.76902415E+00 -1.62915814E+00  7.73052269E+00
  3    3    3      F    9   --   9.98021524E+01  9.59997710E+00 -2.60724408E-01  7.69025820E+00
  4    4    4      F    9   --   1.01139793E+02  9.53978220E+00 -1.21671652E-01  7.56677659E+00
  5    5    5      F    9   --   1.01954401E+02  9.62402419E+00  4.02135946E-01  7.69308132E+00
  6    6    6      F    9   --   1.02824168E+02  9.77089422E+00  1.12865337E+00  7.72320331E+00
  7    7    7      F    9   --   9.12953686E+01  9.78189775E+00  5.68543836E-01  7.69845598E+00
  8    8    8      F    9   --   9.72219767E+01  9.92729586E+00 -3.06869074E-01  7.71061434E+00
  9    9    9      F    9   --   9.34096976E+01  9.65933445E+00  2.91209365E-01  7.65361392E+00
  10   10   10     F    9   --   1.06009672E+02  1.01141778E+01 -1.12555289E+00  7.69389224E+00
  11   11   11     F    9   --   1.14468382E+02  9.56575262E+00 -6.70392727E-01  7.57496613E+00
  12   12   12     F    9   --   9.83375468E+01  9.67694476E+00 -6.24789595E-01  7.68955920E+00
  13   13   13     F    9   --   9.10271133E+01  9.63444665E+00  1.39061219E+00  7.74478845E+00
  14   14   14     F    9   --   9.48965747E+01  9.67831292E+00  4.50001398E-01  7.73794353E+00
  15   15   15     F    9   --   9.28596475E+01  9.59238819E+00  1.65981076E-01  7.67175044E+00
  16   16   16     F    9   --   9.50453560E+01  9.69378621E+00 -6.37896783E-02  7.71781942E+00
  17   17   17     F    9   --   9.25422755E+01  9.60566850E+00 -6.51352037E-03  7.64030566E+00
  18   18   18     F    9   --   9.30585693E+01  9.75909573E+00 -1.81773485E-01  7.74261148E+00
  19   19   19     F    9   --   8.44166649E+01  9.72757199E+00 -1.31456395E-01  7.72071080E+00
  20   20   20     F    9   --   9.54441188E+01  9.64217690E+00 -2.03434266E-01  7.70640870E+00
  21   21   21     F    9   --   9.12598764E+01  9.57741532E+00  1.55928718E-01  7.70023351E+00
  22   22   22     F    9   --   1.01762762E+02  9.69082054E+00  2.56781392E-01  7.64599389E+00
  23   23   23     F    9   --   9.82599142E+01  9.67334748E+00  2.96212145E-01  7.67179478E+00
  24   24   24     F    9   --   1.07126909E+02  9.51874782E+00 -1.83844502E+00  7.64903957E+00
  25   25   25     F    9   --   9.62814757E+01  9.59701189E+00  3.73726593E-01  7.67850992E+00
  26   26   26     F    9   --   9.69209020E+01  9.55077617E+00 -2.78324011E-01  7.66655096E+00
  27   27   27     V    23  --   4.37806396E+01  1.99352304E+01  1.68684123E-01  1.04899102E+01
  28   28   28     V    23  --   4.37640466E+01  2.00559849E+01 -1.28174877E+00  1.04727557E+01
  29   29   29     V    23  --   4.46020526E+01  2.01195072E+01 -3.28426692E-01  1.04935938E+01
  30   30   30     V    23  --   4.28616756E+01  1.92598035E+01 -6.71528335E-01  1.04826576E+01
  31   31   31     V    23  --   4.39597961E+01  2.06740449E+01  2.95844825E+00  1.04912471E+01
  32   32   32     Sr   38  --   1.15291515E+02  3.47074711E+01 -3.66889643E-01  8.22197647E+00
  33   33   33     Sr   38  --   1.15868988E+02  3.47965443E+01  1.46291830E+00  8.23499550E+00
  34   34   34     Sr   38  --   1.10695737E+02  3.45769040E+01 -4.54834756E-02  8.23235551E+00
  35    --   --    ??   --  --   5.19393210E-01  4.33780334E-04  1.15622457E-02  4.33781278E-04
------------------------------------------------------------------------------------------------
  Sum                            3.08321080E+03  4.55836325E+02  5.09322619E-12  2.77000009E+02
```

critic2 took 2.3 s, reading the grids included, with 16 threads (AMD EPYC).

Then they were found with those settings in the hybrid HSE06, with no U.

```
       N       E                     dE             d eps       ncg     rms          rms(c)
DAV:   1    -0.284119494585E+03   -0.28412E+03   -0.36544E+00  2070   0.152E+01    0.321E+00
DAV:   2    -0.284111248332E+03    0.82463E-02   -0.27273E-01  2880   0.351E+00    0.549E+00
DAV:   3    -0.284109018929E+03    0.22294E-02   -0.40581E-02  2790   0.168E+00    0.452E+00
DAV:   4    -0.284109382456E+03   -0.36353E-03   -0.45000E-03  1800   0.430E-01    0.347E+00
DAV:   5    -0.284107843914E+03    0.15385E-02   -0.27970E-03  1620   0.554E-01    0.265E+00
DAV:   6    -0.284107394659E+03    0.44925E-03   -0.16746E-03  1170   0.288E-01    0.202E+00
DAV:   7    -0.284107265062E+03    0.12960E-03   -0.17780E-03  1230   0.252E-01    0.156E+00
DAV:   8    -0.284107240255E+03    0.24807E-04   -0.11965E-03  1080   0.208E-01    0.119E+00
DAV:   9    -0.284107279056E+03   -0.38801E-04   -0.10370E-03  1080   0.224E-01    0.911E-01
DAV:  10    -0.284107357963E+03   -0.78906E-04   -0.10878E-03  1200   0.198E-01    0.716E-01
DAV:  11    -0.284107458575E+03   -0.10061E-03   -0.10423E-03  1290   0.183E-01    0.564E-01
DAV:  12    -0.284107538344E+03   -0.79769E-04   -0.67813E-04  1080   0.146E-01    0.437E-01
DAV:  13    -0.284107614712E+03   -0.76368E-04   -0.68989E-04  1140   0.144E-01    0.341E-01
DAV:  14    -0.284107684932E+03   -0.70220E-04   -0.64454E-04  1140   0.124E-01
   1 F= -.28410768E+03 E0= -.28410768E+03  d E =-.259959E-11  mag=     5.0000
```

```
* Integrated atomic properties
# Integrable properties 1 to 4
# Id   cp   ncp   Name  Z   mult     Volume            Pop             Lap          electrons
  1    1    1      F    9   --   8.66696564E+01  9.73860059E+00  3.29065648E-03  7.75959107E+00
  2    2    2      F    9   --   9.77100840E+01  9.76453359E+00 -1.58646867E+00  7.72602531E+00
  3    3    3      F    9   --   9.97119128E+01  9.59234126E+00 -2.04395359E-01  7.68259156E+00
  4    4    4      F    9   --   1.01044506E+02  9.52900914E+00 -1.32495051E-01  7.55587286E+00
  5    5    5      F    9   --   1.01784776E+02  9.61696448E+00  4.45999198E-01  7.68607395E+00
  6    6    6      F    9   --   1.02812417E+02  9.76554368E+00  1.05491147E+00  7.71774021E+00
  7    7    7      F    9   --   9.11595733E+01  9.77456926E+00  5.38508471E-01  7.69127483E+00
  8    8    8      F    9   --   9.69361664E+01  9.91993389E+00 -3.28100277E-01  7.70312713E+00
  9    9    9      F    9   --   9.33529770E+01  9.65303424E+00  2.94490225E-01  7.64765252E+00
  10   10   10     F    9   --   1.06059709E+02  1.01095420E+01 -1.13163969E+00  7.68966089E+00
  11   11   11     F    9   --   1.14532639E+02  9.55628938E+00 -6.44239221E-01  7.56540553E+00
  12   12   12     F    9   --   9.82950310E+01  9.66959449E+00 -6.53320939E-01  7.68232745E+00
  13   13   13     F    9   --   9.08242268E+01  9.62947012E+00  1.26093417E+00  7.73951013E+00
  14   14   14     F    9   --   9.48020462E+01  9.67299331E+00  5.01419529E-01  7.73235342E+00
  15   15   15     F    9   --   9.26984866E+01  9.58362544E+00  1.42325162E-01  7.66305194E+00
  16   16   16     F    9   --   9.49245579E+01  9.69072871E+00 -6.01878452E-02  7.71443540E+00
  17   17   17     F    9   --   9.25225227E+01  9.59830115E+00  1.56039319E-02  7.63302660E+00
  18   18   18     F    9   --   9.30248673E+01  9.75630902E+00 -1.65073594E-01  7.73977613E+00
  19   19   19     F    9   --   8.43576745E+01  9.72504330E+00 -1.27504202E-01  7.71806076E+00
  20   20   20     F    9   --   9.53870111E+01  9.63780193E+00 -1.95170923E-01  7.70185201E+00
  21   21   21     F    9   --   9.10605257E+01  9.57088525E+00  1.66470150E-01  7.69376828E+00
  22   22   22     F    9   --   1.01653499E+02  9.68436532E+00  2.08902777E-01  7.63947953E+00
  23   23   23     F    9   --   9.81830491E+01  9.66506188E+00  3.31522920E-01  7.66352360E+00
  24   24   24     F    9   --   1.07293353E+02  9.51455114E+00 -1.83512323E+00  7.64468531E+00
  25   25   25     F    9   --   9.61460997E+01  9.59189710E+00  3.57589472E-01  7.67344828E+00
  26   26   26     F    9   --   9.68791568E+01  9.54531545E+00 -2.79752695E-01  7.66108776E+00
  27   27   27     V    23  --   4.42602002E+01  1.99731649E+01  2.31533123E-01  1.05276995E+01
  28   28   28     V    23  --   4.42458709E+01  2.00940497E+01 -1.24383966E+00  1.05105965E+01
  29   29   29     V    23  --   4.50928255E+01  2.01579699E+01 -4.30342814E-01  1.05318386E+01
  30   30   30     V    23  --   4.33312307E+01  1.92971794E+01 -6.99514593E-01  1.05198401E+01
  31   31   31     V    23  --   4.44425162E+01  2.07113485E+01  3.05720847E+00  1.05283111E+01
  32   32   32     Sr   38  --   1.15169791E+02  3.46959539E+01 -3.30388340E-01  8.21103479E+00
  33   33   33     Sr   38  --   1.15758002E+02  3.47850171E+01  1.45464944E+00  8.22388192E+00
  34   34   34     Sr   38  --   1.10555174E+02  3.45650441E+01 -3.31487863E-02  8.22100330E+00
  35    --   --    ??   --  --   5.28665985E-01  3.96902313E-04  1.53467309E-02  4.00357442E-04
------------------------------------------------------------------------------------------------
  Sum                            3.08321080E+03  4.55836430E+02  8.99225139E-13  2.77000009E+02
```

The error bar is the root of the sum of the squares of the two changes in each element's mean. It covers the settings and the choice between these two functionals, and not the choice of how to divide space.

| Element | First run (e) | Lighter settings (e) | HSE06 (e) | ± |
| --- | --- | --- | --- | --- |
| Sr | +1.771 | +1.770 | +1.781 | 0.011 |
| V | +2.523 | +2.514 | +2.476 | 0.039 |
| F | -0.690 | -0.688 | -0.682 | 0.006 |

Hirshfeld's rule divides space otherwise. It shares the density at each point among the atoms in proportion to their free, neutral densities, and usually gives smaller charges. Here it was applied to the smooth valence density of the first run.

```
* Integrated atomic properties
# Integrable properties 1 to 4
# Id   cp   ncp   Name  Z   mult     Volume            Pop             Lap          electrons
  1    1    1      F    9   --   5.81053681E+01  9.25664789E+00 -2.31727241E+00  7.21649553E+00
  2    2    2      F    9   --   6.33073761E+01  9.18209918E+00 -2.21568896E+00  7.20611478E+00
  3    3    3      F    9   --   6.47709945E+01  9.19599856E+00 -2.09456473E+00  7.19456629E+00
  4    4    4      F    9   --   6.95687281E+01  9.34656929E+00 -1.80690225E+00  7.14199016E+00
  5    5    5      F    9   --   6.63305291E+01  9.22781472E+00 -2.03970469E+00  7.21046234E+00
  6    6    6      F    9   --   6.44682138E+01  9.13414633E+00 -2.21465073E+00  7.18897815E+00
  7    7    7      F    9   --   6.18232255E+01  9.14787796E+00 -2.12668060E+00  7.19415007E+00
  8    8    8      F    9   --   6.30590532E+01  9.16802703E+00 -2.23427427E+00  7.18377481E+00
  9    9    9      F    9   --   6.42906975E+01  9.27090108E+00 -2.05303910E+00  7.17291953E+00
  10   10   10     F    9   --   6.55924496E+01  9.17213934E+00 -2.14078730E+00  7.19138158E+00
  11   11   11     F    9   --   7.66889840E+01  9.12912957E+00 -1.67628304E+00  7.16716083E+00
  12   12   12     F    9   --   6.43851748E+01  9.14214560E+00 -2.10892393E+00  7.18607063E+00
  13   13   13     F    9   --   5.87253267E+01  9.11547228E+00 -2.38110334E+00  7.17743269E+00
  14   14   14     F    9   --   5.98111056E+01  9.15192188E+00 -2.33347061E+00  7.18034386E+00
  15   15   15     F    9   --   6.32484860E+01  9.18644976E+00 -2.04024934E+00  7.19503656E+00
  16   16   16     F    9   --   6.23464439E+01  9.16781095E+00 -2.10600298E+00  7.21995732E+00
  17   17   17     F    9   --   6.26351935E+01  9.08877728E+00 -2.06486007E+00  7.15127226E+00
  18   18   18     F    9   --   6.18099782E+01  9.17184363E+00 -2.27458155E+00  7.20896436E+00
  19   19   19     F    9   --   5.74633799E+01  9.13446767E+00 -2.27767414E+00  7.19178020E+00
  20   20   20     F    9   --   6.37628808E+01  9.24784095E+00 -2.09650883E+00  7.20992983E+00
  21   21   21     F    9   --   6.08751531E+01  9.21586005E+00 -2.11855967E+00  7.20250774E+00
  22   22   22     F    9   --   6.68931857E+01  9.16148236E+00 -1.98531784E+00  7.17912377E+00
  23   23   23     F    9   --   6.50372865E+01  9.15174259E+00 -2.03499861E+00  7.18876055E+00
  24   24   24     F    9   --   7.12801369E+01  9.15568363E+00 -1.94321173E+00  7.18120070E+00
  25   25   25     F    9   --   6.30720978E+01  9.16841279E+00 -2.13051621E+00  7.17827373E+00
  26   26   26     F    9   --   6.45112829E+01  9.14606806E+00 -2.07467855E+00  7.18088519E+00
  27   27   27     V    23  --   1.37200382E+02  2.36332153E+01  7.15904826E+00  1.22960737E+01
  28   28   28     V    23  --   1.55005086E+02  2.14015091E+01  7.38209509E+00  1.22861614E+01
  29   29   29     V    23  --   1.47926447E+02  2.18079605E+01  7.26117847E+00  1.22897747E+01
  30   30   30     V    23  --   1.40733867E+02  2.17106309E+01  7.27808125E+00  1.23044574E+01
  31   31   31     V    23  --   1.55108907E+02  2.18018506E+01  7.25976504E+00  1.23036284E+01
  32   32   32     Sr   38  --   2.26908329E+02  3.60818813E+01  6.13833951E+00  9.52569297E+00
  33   33   33     Sr   38  --   2.44916545E+02  3.70392229E+01  6.11768490E+00  9.52804678E+00
  34   34   34     Sr   38  --   2.11548504E+02  4.25412845E+01  6.29431295E+00  9.56663315E+00
------------------------------------------------------------------------------------------------
  Sum                            3.08321080E+03  4.64654886E+02 -5.14432941E-11  2.77000002E+02
```

critic2 took 9.1 s, reading the grids included, with 16 threads (Intel(R) Xeon(R) Processor).

| Element | Valence | Mean N | Hirshfeld charge (e) | Bader charge (e) |
| --- | --- | --- | --- | --- |
| Sr | 10 | 9.540 | +0.460 | +1.771 |
| V | 13 | 12.296 | +0.704 | +2.523 |
| F | 7 | 7.188 | -0.188 | -0.690 |

The nominal charges are oxidation states that were assumed with the composition, and not calculated, so they need not be this structure's. Against them the mean Bader charges are Sr +1.77 for +2 (89%), V +2.52 for +4 (63%) and F -0.69 for -1 (69%).

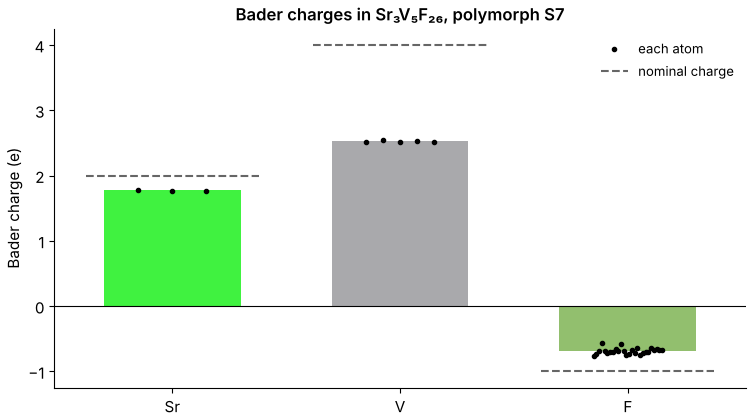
The Bader charge of each atom (dots) and each element's mean (bars), with the assumed nominal charges (dashed).

Neighbours are pairs with no third atom in the sphere that they span, and within 1.2 times either atom's nearest distance, with each distance scaled by the two covalent radii. A contact with under a fifth of the density of the densest one between the same elements is left out, as is one whose line dips twice. Along each pair's straight line the density of all electrons was interpolated, and its least value found. That lies close to the bond critical point of an unbent bond. It is low where closed shells touch, and higher where electrons are shared. Its place divides the distance into two radii.

| Pair | Distance (Å) | In the cell | Least density (e/Å³) | First radius (Å) | Second radius (Å) |
| --- | --- | --- | --- | --- | --- |
| V3–F4 | 1.713 | 1 | 1.211 | 0.87 | 0.84 |
| V5–F11 | 1.728 | 1 | 1.171 | 0.88 | 0.85 |
| V1–F17 | 1.761 | 1 | 1.054 | 0.90 | 0.86 |
| V2–F22 | 1.771 | 1 | 1.017 | 0.90 | 0.87 |
| V4–F9 | 1.783 | 1 | 0.991 | 0.91 | 0.87 |
| V2–F26 | 1.788 | 1 | 0.967 | 0.91 | 0.88 |
| V5–F24 | 1.790 | 1 | 0.984 | 0.91 | 0.88 |
| V1–F25 | 1.795 | 1 | 0.951 | 0.92 | 0.88 |
| V2–F15 | 1.798 | 1 | 0.917 | 0.90 | 0.90 |
| V3–F23 | 1.801 | 1 | 0.917 | 0.90 | 0.90 |
| V3–F3 | 1.811 | 1 | 0.882 | 0.91 | 0.91 |
| V4–F10 | 1.817 | 1 | 0.893 | 0.91 | 0.91 |
| V1–F21 | 1.818 | 1 | 0.870 | 0.91 | 0.91 |
| V2–F5 | 1.819 | 1 | 0.867 | 0.91 | 0.91 |
| V4–F7 | 1.823 | 1 | 0.859 | 0.91 | 0.91 |
| V1–F12 | 1.824 | 1 | 0.866 | 0.91 | 0.91 |
| V4–F20 | 1.833 | 1 | 0.836 | 0.92 | 0.92 |
| V4–F16 | 1.845 | 1 | 0.809 | 0.92 | 0.92 |
| V3–F19 | 1.855 | 1 | 0.802 | 0.93 | 0.93 |
| V5–F2 | 1.874 | 1 | 0.742 | 0.94 | 0.94 |
| V5–F8 | 1.891 | 1 | 0.672 | 0.95 | 0.95 |
| V5–F18 | 1.903 | 1 | 0.686 | 0.95 | 0.95 |
| V1–F1 | 1.917 | 1 | 0.660 | 0.96 | 0.96 |
| V2–F6 | 1.942 | 1 | 0.598 | 0.97 | 0.97 |
| V4–F14 | 1.951 | 1 | 0.572 | 0.98 | 0.98 |
| V5–F13 | 1.952 | 1 | 0.565 | 0.98 | 0.98 |
| V3–F14 | 1.973 | 1 | 0.541 | 0.99 | 0.99 |
| V2–F8 | 1.992 | 1 | 0.498 | 0.98 | 1.02 |
| V3–F13 | 2.004 | 1 | 0.488 | 0.98 | 1.02 |
| V1–F6 | 2.006 | 1 | 0.498 | 0.98 | 1.02 |
| Sr2–F16 | 2.365 | 1 | 0.281 | 1.25 | 1.11 |
| Sr2–F21 | 2.391 | 1 | 0.259 | 1.27 | 1.12 |
| Sr1–F5 | 2.421 | 1 | 0.238 | 1.28 | 1.14 |
| Sr3–F20 | 2.429 | 1 | 0.239 | 1.29 | 1.14 |
| Sr2–F25 | 2.446 | 1 | 0.222 | 1.30 | 1.15 |
| Sr2–F10 | 2.457 | 1 | 0.217 | 1.30 | 1.15 |
| Sr3–F7 | 2.462 | 1 | 0.221 | 1.30 | 1.16 |
| Sr1–F26 | 2.486 | 1 | 0.199 | 1.32 | 1.17 |
| Sr2–F18 | 2.487 | 1 | 0.213 | 1.32 | 1.17 |
| Sr3–F3 | 2.493 | 1 | 0.196 | 1.32 | 1.17 |
| Sr3–F15 | 2.505 | 1 | 0.190 | 1.33 | 1.18 |
| Sr3–F1 | 2.516 | 1 | 0.193 | 1.33 | 1.18 |
| Sr1–F1 | 2.519 | 1 | 0.196 | 1.34 | 1.18 |
| Sr2–F22 | 2.538 | 1 | 0.175 | 1.35 | 1.19 |
| Sr1–F2 | 2.571 | 1 | 0.165 | 1.36 | 1.21 |
| Sr3–F19 | 2.571 | 1 | 0.167 | 1.36 | 1.21 |
| Sr3–F18 | 2.579 | 1 | 0.166 | 1.37 | 1.21 |
| Sr1–F9 | 2.597 | 1 | 0.153 | 1.38 | 1.22 |
| Sr1–F23 | 2.597 | 1 | 0.152 | 1.38 | 1.22 |
| Sr1–F19 | 2.658 | 1 | 0.135 | 1.41 | 1.25 |
| Sr2–F2 | 2.746 | 1 | 0.113 | 1.46 | 1.29 |
| Sr1–F12 | 2.779 | 1 | 0.102 | 1.45 | 1.33 |
| Sr3–F17 | 2.794 | 1 | 0.090 | 1.48 | 1.31 |
| Sr2–F24 | 2.799 | 1 | 0.101 | 1.46 | 1.34 |
| Sr3–F13 | 2.882 | 1 | 0.079 | 1.53 | 1.35 |

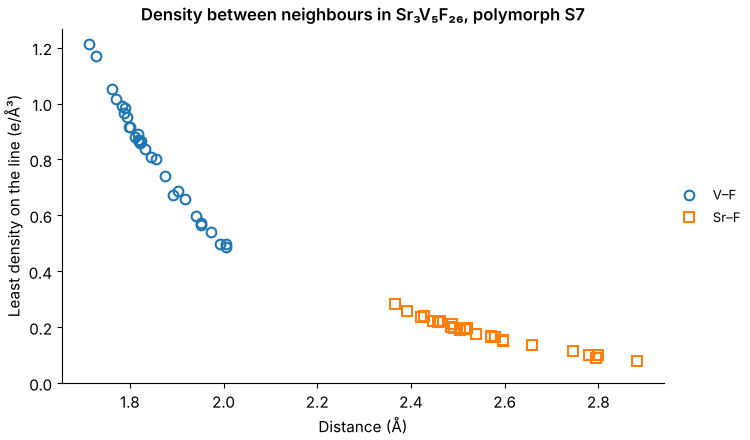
The least electron density on the straight line between each pair of neighbours, against their distance.

This is the density in e/Å³ along the densest contact of each pair of elements, against the share of the way from the first atom to the second.

| Share | V–F, 1.71 Å | Sr–F, 2.37 Å |
| --- | --- | --- |
| 0.15 | 20.5 | 22.1 |
| 0.20 | 12.5 | 5.99 |
| 0.25 | 9.13 | 3.29 |
| 0.30 | 5.83 | 2.11 |
| 0.35 | 3.47 | 1.28 |
| 0.40 | 2.1 | 0.742 |
| 0.45 | 1.43 | 0.439 |
| 0.50 | 1.21 | 0.303 |
| 0.55 | 1.31 | 0.289 |
| 0.60 | 1.7 | 0.383 |
| 0.65 | 2.4 | 0.626 |
| 0.70 | 3.55 | 1.14 |
| 0.75 | 5.33 | 2.15 |
| 0.80 | 7.84 | 4.1 |
| 0.85 | 11.1 | 7.5 |

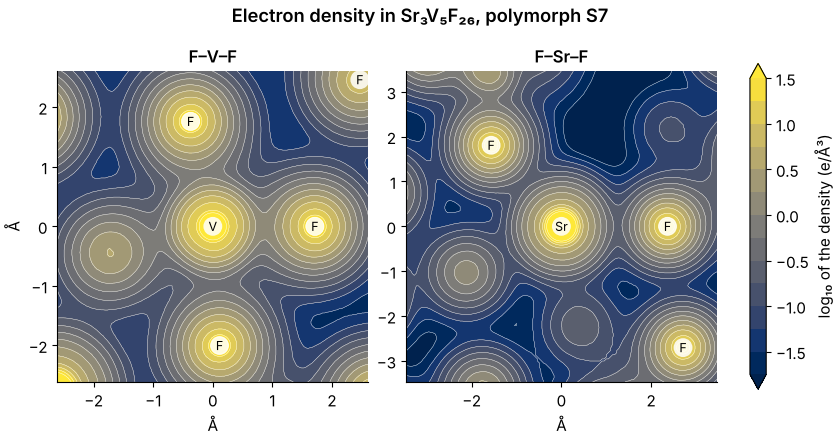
The density of all electrons in planes through F–V–F and F–Sr–F, with contours a quarter of a decade apart. Atoms within 0.35 Å of a plane are labelled.

The electron localisation function, ELF, is near 1 where electrons pair, 0.5 in a uniform gas, and near 0 between closed shells. It was found from the smooth valence orbitals, as the mean of the two spins', on a grid of 32×54×64 points, so it is only qualitative near a nucleus, and means nothing inside the cores. These are its values along the same lines.

| Share | V–F | Sr–F |
| --- | --- | --- |
| 0.25 | 0.78 | 0.88 |
| 0.30 | 0.77 | 0.88 |
| 0.35 | 0.66 | 0.84 |
| 0.40 | 0.44 | 0.67 |
| 0.45 | 0.26 | 0.30 |
| 0.50 | 0.22 | 0.09 |
| 0.55 | 0.38 | 0.09 |
| 0.60 | 0.62 | 0.24 |
| 0.65 | 0.77 | 0.57 |
| 0.70 | 0.80 | 0.78 |
| 0.75 | 0.77 | 0.83 |

| Pair | Mean ELF where the density is least |
| --- | --- |
| V–F | 0.17 |
| Sr–F | 0.04 |

Its maxima above 0.6 that lie over 0.45 Å from every nucleus mark bonding pairs, lone pairs, or the closed outer shell of an anion or a cation. One this close to a heavy atom can lie inside its core. In a void with almost no density the function is unreliable. Those over 0.5 Å beyond the nearest atom's covalent radius aren't listed. This is the highest beside each site.

| Nearest site | ELF | Fractional position | Distance (Å) | Next nearest | Its distance (Å) |
| --- | --- | --- | --- | --- | --- |
| Sr3 | 0.90 | 0.312 0.426 0.047 | 0.70 | F20 | 2.13 |
| Sr2 | 0.90 | 0.562 0.315 0.469 | 0.71 | F21 | 2.11 |
| Sr1 | 0.89 | 0.406 0.759 0.828 | 0.70 | F12 | 2.10 |
| F14 | 0.86 | 0.719 0.926 0.141 | 0.55 | V3 | 2.19 |
| F6 | 0.86 | 0.844 0.167 0.672 | 0.54 | V2 | 2.20 |
| F23 | 0.86 | 0.188 0.907 0.016 | 0.52 | V3 | 2.02 |
| F20 | 0.86 | 0.156 0.148 0.062 | 0.54 | V4 | 2.05 |
| F15 | 0.86 | 0.406 0.185 0.875 | 0.54 | V2 | 2.04 |
| F12 | 0.85 | 0.938 0.667 0.766 | 0.54 | V1 | 2.14 |
| F7 | 0.85 | 0.906 0.407 0.141 | 0.52 | V4 | 2.04 |
| F3 | 0.85 | 0.188 0.611 0.172 | 0.58 | V3 | 2.20 |
| F1 | 0.85 | 0.375 0.463 0.844 | 0.55 | V1 | 2.17 |
| F13 | 0.85 | 0.719 0.667 0.234 | 0.55 | V5 | 2.10 |
| F8 | 0.85 | 0.969 0.889 0.500 | 0.54 | V5 | 1.98 |
| F21 | 0.85 | 0.594 0.333 0.672 | 0.54 | V1 | 2.09 |
| F5 | 0.85 | 0.312 0.870 0.672 | 0.53 | V2 | 1.96 |
| F16 | 0.85 | 0.469 0.111 0.234 | 0.55 | F4 | 2.12 |
| F11 | 0.85 | 0.375 0.833 0.422 | 0.53 | F4 | 2.22 |
| F4 | 0.85 | 0.188 0.019 0.344 | 0.56 | V3 | 2.19 |
| F24 | 0.85 | 0.938 0.537 0.406 | 0.55 | V5 | 2.20 |
| F9 | 0.85 | 0.625 0.130 0.969 | 0.54 | V4 | 2.09 |
| F17 | 0.85 | 0.812 0.352 0.922 | 0.54 | V1 | 2.13 |
| F18 | 0.85 | 0.344 0.537 0.312 | 0.56 | V5 | 2.08 |
| F2 | 0.85 | 0.438 0.648 0.594 | 0.56 | V5 | 2.14 |
| F19 | 0.85 | 0.812 0.648 0.984 | 0.53 | V3 | 2.06 |
| F10 | 0.85 | 0.969 0.204 0.359 | 0.54 | V4 | 2.12 |
| F22 | 0.85 | 0.344 0.074 0.531 | 0.57 | V2 | 2.13 |
| F25 | 0.85 | 0.062 0.444 0.578 | 0.57 | V1 | 2.04 |
| F26 | 0.85 | 0.844 0.981 0.812 | 0.53 | V2 | 2.11 |
| V2 | 0.83 | 0.156 0.000 0.672 | 0.49 | F5 | 1.56 |
| V3 | 0.83 | 0.031 0.778 0.188 | 0.51 | F3 | 1.56 |
| V5 | 0.83 | 0.656 0.667 0.391 | 0.49 | F18 | 1.60 |
| V4 | 0.83 | 0.906 0.148 0.156 | 0.55 | F20 | 1.55 |
| V1 | 0.83 | 0.906 0.389 0.734 | 0.51 | F21 | 1.47 |

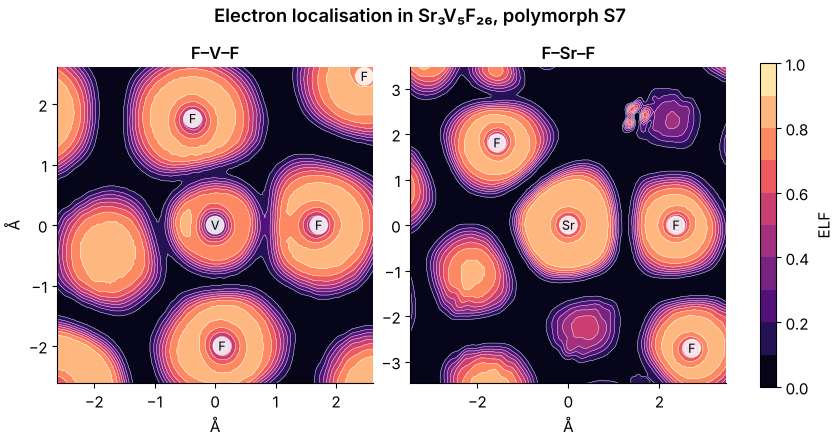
The electron localisation function of the valence electrons in planes through F–V–F and F–Sr–F. Atoms within 0.35 Å of a plane are labelled, and values inside their cores mean nothing. Any specks or ragged edges where the density is low are numerical noise.

VASP averages an electron's electrostatic energy in the smooth density over a small sphere round each nucleus. Between atoms of one element, a lower energy tends to bind the core electrons more tightly. It isn't a core level, which also feels exchange and correlation, and the true shape of the atom's own shells inside its sphere. So calculated core levels can split by more or less. These are VASP's values in eV, with the atoms in order of atomic number.

```
 average (electrostatic) potential at core
       1-120.2453       2-120.0878       3-120.3866       4-121.0663       5-120.0546
       6-120.4302       7-120.1765       8-120.6705       9-120.4837      10-120.4701
      11-120.4534      12-120.2720      13-120.8300      14-120.7299      15-120.1705
      16-119.9450      17-120.8597      18-120.1304      19-120.7069      20-119.9458
      21-120.2663      22-120.6983      23-120.3514      24-120.1916      25-120.6931
      26-120.6147      27-107.7675      28-107.7236      29-107.8457      30-107.5478
      31-107.6788      32 -62.4726      33 -62.1397      34 -62.1762
```

| Site | Energy at the core (eV) | Below the element's mean (eV) | Madelung potential of the Bader charges (V) | Of the nominal charges (V) |
| --- | --- | --- | --- | --- |
| Sr1 | -62.473 | +0.21 | -15.30 | -18.78 |
| Sr2 | -62.140 | -0.12 | -15.46 | -19.25 |
| Sr3 | -62.176 | -0.09 | -15.34 | -18.71 |
| V1 | -107.767 | +0.05 | -25.27 | -38.89 |
| V2 | -107.724 | +0.01 | -26.08 | -39.63 |
| V3 | -107.846 | +0.13 | -25.19 | -38.51 |
| V4 | -107.548 | -0.16 | -25.81 | -39.48 |
| V5 | -107.679 | -0.03 | -25.36 | -38.75 |
| F1 | -120.245 | -0.18 | +10.26 | +13.66 |
| F2 | -120.088 | -0.33 | +9.26 | +12.83 |
| F3 | -120.387 | -0.03 | +9.16 | +13.77 |
| F4 | -121.066 | +0.65 | +7.28 | +13.05 |
| F5 | -120.055 | -0.37 | +8.43 | +12.39 |
| F6 | -120.430 | +0.01 | +10.08 | +15.75 |
| F7 | -120.177 | -0.24 | +8.99 | +13.03 |
| F8 | -120.671 | +0.25 | +10.16 | +16.31 |
| F9 | -120.484 | +0.06 | +8.14 | +12.48 |
| F10 | -120.470 | +0.05 | +8.80 | +12.80 |
| F11 | -120.453 | +0.03 | +6.80 | +12.56 |
| F12 | -120.272 | -0.15 | +8.90 | +13.00 |
| F13 | -120.830 | +0.41 | +10.87 | +16.76 |
| F14 | -120.730 | +0.31 | +10.87 | +16.74 |
| F15 | -120.171 | -0.25 | +8.52 | +12.92 |
| F16 | -119.945 | -0.48 | +9.09 | +12.90 |
| F17 | -120.860 | +0.44 | +8.57 | +13.53 |
| F18 | -120.130 | -0.29 | +9.68 | +13.22 |
| F19 | -120.707 | +0.29 | +9.94 | +14.21 |
| F20 | -119.946 | -0.47 | +8.87 | +12.87 |
| F21 | -120.266 | -0.15 | +9.18 | +13.24 |
| F22 | -120.698 | +0.28 | +8.07 | +12.60 |
| F23 | -120.351 | -0.07 | +8.78 | +13.41 |
| F24 | -120.192 | -0.23 | +7.92 | +12.68 |
| F25 | -120.693 | +0.27 | +8.93 | +13.15 |
| F26 | -120.615 | +0.19 | +8.61 | +13.10 |

The Madelung potentials are Ewald sums over point charges at the other nuclei. A higher one binds electrons more tightly, but it leaves out the atom's own charge and the shapes of its neighbours, so it need not follow small shifts. Their energy, E = ½ Σ qV, is -8.33 eV per atom with the Bader charges and -18.35 with the nominal ones.

## Thermal expansion and heat capacity of polymorph S7

The phonons here are calculated in the learned interatomic potential that was used for the structure search.

A harmonic crystal doesn't expand. A real one does because its frequencies change with strain, so that straining it can lower the phonons' free energy at the cost of some elastic energy. Two routes are taken. The first expands to first order about the static structure, which gives every direction. The second finds the least of the free energy over several volumes, which also gives the bulk modulus against temperature, but it keeps the static shape of the cell at each volume. Neither includes the change of frequency that the phonons' own amplitudes bring.

### Polymorph S7

The structure (P1, 34 atoms) was taken from DFT and relaxed again in the learned potential, since phonons need a structure at rest in the forces that are used. Its volume went from 13.438 to 13.730 Å³ per atom, a change of 2.2%, and the furthest that an atom moved within the cell was 0.159 Å. The conventional cell is then a = 5.432, b = 9.068 and c = 10.325 Å, with α = 107.8°, β = 91.6° and γ = 104.1°.

The force constants come from moving each of the 34 atoms of the primitive cell by ±0.02 Å along three axes, in a supercell of 408 atoms whose shortest repeat is 18.7 Å. On a mesh of 12×8×6 wave vectors, which avoids Γ, the frequencies reach 24.53 THz and average 9.11 THz. As interpolated, the lowest is imaginary, at 0.37i THz, and the 0.06% of the modes that are imaginary or under 0.1 THz are left out of every sum.

The softest interpolated modes were calculated again in supercells that hold their wave vectors, which are given in the conventional cell's reciprocal axes.

| q | Atoms in the supercell | Lowest mode as interpolated (THz) | Calculated directly (THz) |
| --- | --- | --- | --- |
| (1/2, 1/2, 1/2) | 68 | 0.40i | 0.40i |

The mesh's modes are spread as follows, per atom of the crystal. Each mode is divided among the elements by their shares of its kinetic energy.

| Frequency (THz) | All | F | V | Sr |
| --- | --- | --- | --- | --- |
| 0.00 to 0.82 | 0.0286 | 0.0162 | 0.0050 | 0.0073 |
| 0.82 to 1.64 | 0.1190 | 0.0719 | 0.0177 | 0.0294 |
| 1.64 to 2.45 | 0.1891 | 0.1234 | 0.0260 | 0.0397 |
| 2.45 to 3.27 | 0.2137 | 0.1385 | 0.0253 | 0.0499 |
| 3.27 to 4.09 | 0.2074 | 0.1437 | 0.0200 | 0.0437 |
| 4.09 to 4.91 | 0.2054 | 0.1482 | 0.0163 | 0.0408 |
| 4.91 to 5.72 | 0.1524 | 0.1185 | 0.0120 | 0.0218 |
| 5.72 to 6.54 | 0.1690 | 0.1469 | 0.0124 | 0.0096 |
| 6.54 to 7.36 | 0.1303 | 0.1119 | 0.0116 | 0.0068 |
| 7.36 to 8.18 | 0.1432 | 0.1232 | 0.0162 | 0.0037 |
| 8.18 to 9.00 | 0.2102 | 0.1803 | 0.0262 | 0.0037 |
| 9.00 to 9.81 | 0.2019 | 0.1704 | 0.0280 | 0.0035 |
| 9.81 to 10.63 | 0.1641 | 0.1320 | 0.0298 | 0.0023 |
| 10.63 to 11.45 | 0.0906 | 0.0692 | 0.0207 | 0.0007 |
| 11.45 to 12.27 | 0.0087 | 0.0067 | 0.0019 | 0.0000 |
| 13.08 to 13.90 | 0.0294 | 0.0258 | 0.0035 | 0.0001 |
| 13.90 to 14.72 | 0.0588 | 0.0546 | 0.0040 | 0.0001 |
| 14.72 to 15.54 | 0.0588 | 0.0520 | 0.0067 | 0.0001 |
| 15.54 to 16.36 | 0.0726 | 0.0611 | 0.0114 | 0.0001 |
| 16.36 to 17.17 | 0.0322 | 0.0258 | 0.0063 | 0.0001 |
| 17.17 to 17.99 | 0.0667 | 0.0482 | 0.0184 | 0.0001 |
| 17.99 to 18.81 | 0.0942 | 0.0643 | 0.0298 | 0.0001 |
| 18.81 to 19.63 | 0.0613 | 0.0432 | 0.0179 | 0.0001 |
| 19.63 to 20.44 | 0.1145 | 0.0949 | 0.0194 | 0.0002 |
| 20.44 to 21.26 | 0.0768 | 0.0584 | 0.0182 | 0.0001 |
| 21.26 to 22.08 | 0.0252 | 0.0160 | 0.0092 | 0.0000 |
| 22.08 to 22.90 | 0.0154 | 0.0095 | 0.0059 | 0.0000 |
| 22.90 to 23.72 | 0.0294 | 0.0189 | 0.0105 | 0.0000 |
| 23.72 to 24.53 | 0.0294 | 0.0191 | 0.0103 | 0.0000 |

#### Heat capacity and entropy

With x = hν/kT, a mode adds k·x²eˣ/(eˣ − 1)² to the heat capacity, k[x/(eˣ − 1) − ln(1 − e⁻ˣ)] to the entropy, and hν/2 + kT ln(1 − e⁻ˣ) to the free energy. These are averaged over the mesh, and given per atom. The mean square frequency is 121.44 THz², which corresponds to a Debye temperature of (h/k)·√(5⟨ν²⟩/3) = 683 K.

| T (K) | Free energy (meV) | Energy (meV) | Entropy (k) | Cv (k) | Cv (J/(g K)) |
| --- | --- | --- | --- | --- | --- |
| 0 | 56.50 | 56.50 | 0.0000 | 0.0000 | 0.0000 |
| 30 | 56.38 | 56.74 | 0.1400 | 0.2731 | 0.0763 |
| 40 | 56.22 | 57.04 | 0.2396 | 0.4273 | 0.1194 |
| 50 | 55.96 | 57.48 | 0.3516 | 0.5810 | 0.1624 |
| 75 | 54.88 | 59.12 | 0.6564 | 0.9398 | 0.2626 |
| 100 | 53.13 | 61.49 | 0.9703 | 1.2476 | 0.3487 |
| 125 | 50.71 | 64.46 | 1.2770 | 1.5030 | 0.4201 |
| 150 | 47.64 | 67.93 | 1.5703 | 1.7147 | 0.4792 |
| 200 | 39.68 | 76.06 | 2.1109 | 2.0395 | 0.5700 |
| 250 | 29.53 | 85.37 | 2.5921 | 2.2690 | 0.6341 |
| 300 | 17.42 | 95.52 | 3.0210 | 2.4326 | 0.6798 |
| 350 | 3.56 | 106.27 | 3.4054 | 2.5507 | 0.7128 |
| 400 | −11.87 | 117.46 | 3.7519 | 2.6374 | 0.7371 |
| 450 | −28.72 | 128.97 | 4.0665 | 2.7023 | 0.7552 |
| 500 | −46.87 | 140.72 | 4.3539 | 2.7518 | 0.7691 |
| 600 | −86.64 | 164.75 | 4.8622 | 2.8206 | 0.7883 |
| 700 | −130.47 | 189.26 | 5.3005 | 2.8646 | 0.8006 |
| 800 | −177.84 | 214.08 | 5.6851 | 2.8943 | 0.8089 |
| 900 | −228.33 | 239.12 | 6.0273 | 2.9152 | 0.8147 |
| 1000 | −281.62 | 264.31 | 6.3352 | 2.9304 | 0.8190 |

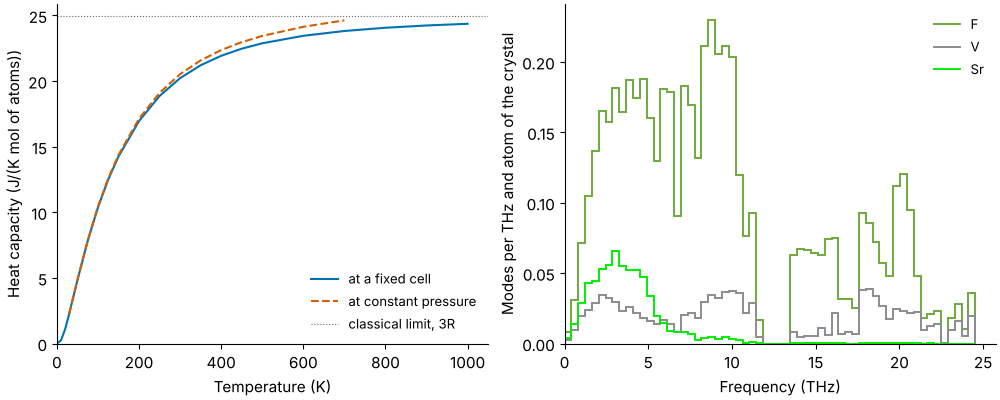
The lattice's heat capacity in S7 (left), and the density of the phonons from which it comes, divided among the elements by their shares of each mode's kinetic energy (right). The curve at constant pressure ends before the strain from warming passes 1.7% in the mean or 3% in one direction.

#### Stiffness

The cell was strained by ±0.6% in each of the six Voigt directions, with shears as engineering strains, and its atoms were relaxed each time. x, y and z are the Cartesian axes in which the conventional cell's unit vectors are a = (1.000, 0.000, 0.006), b = (−0.244, 0.970, 0.000), c = (−0.033, −0.323, 0.946). Stresses are in GPa, and positive in tension.

| Strain | xx | yy | zz | yz | xz | xy | Energy (meV/atom) | Largest shift (Å) |
| --- | --- | --- | --- | --- | --- | --- | --- | --- |
| +xx | 0.190 | 0.154 | 0.131 | −0.006 | 0.006 | 0.024 | 0.053 | 0.029 |
| −xx | −0.196 | −0.162 | −0.135 | 0.007 | −0.002 | −0.024 | 0.054 | 0.027 |
| +yy | 0.153 | 0.388 | 0.118 | −0.012 | −0.009 | 0.035 | 0.104 | 0.032 |
| −yy | −0.162 | −0.406 | −0.125 | 0.016 | 0.011 | −0.037 | 0.107 | 0.030 |
| +zz | 0.132 | 0.120 | 0.421 | 0.047 | −0.056 | −0.009 | 0.112 | 0.040 |
| −zz | −0.135 | −0.124 | −0.427 | −0.052 | 0.063 | 0.005 | 0.113 | 0.046 |
| +yz | −0.007 | −0.015 | 0.049 | 0.112 | 0.002 | 0.014 | 0.032 | 0.015 |
| −yz | 0.006 | 0.013 | −0.051 | −0.112 | −0.001 | −0.014 | 0.032 | 0.015 |
| +xz | 0.002 | −0.010 | −0.060 | 0.002 | 0.153 | −0.011 | 0.042 | 0.021 |
| −xz | −0.005 | 0.010 | 0.059 | −0.002 | −0.142 | 0.008 | 0.040 | 0.023 |
| +xy | 0.025 | 0.035 | −0.007 | 0.014 | −0.011 | 0.123 | 0.036 | 0.026 |
| −xy | −0.025 | −0.037 | 0.008 | −0.015 | 0.009 | −0.138 | 0.038 | 0.020 |

Each column of the stiffness is the difference between two such stresses over 0.012. So C₁₁ = (0.190 − (−0.196))/0.012 = 32.2 GPa. Making the matrix symmetric and giving it the relaxed structure's symmetry changes no entry by more than 0.1 GPa.

| C (GPa) | xx | yy | zz | yz | xz | xy |
| --- | --- | --- | --- | --- | --- | --- |
| xx | 32.2 | 26.3 | 22.2 | −1.1 | 0.6 | 4.1 |
| yy | 26.3 | 66.1 | 20.3 | −2.3 | −1.6 | 6.0 |
| zz | 22.2 | 20.3 | 70.7 | 8.3 | −9.9 | −1.2 |
| yz | −1.1 | −2.3 | 8.3 | 18.6 | 0.3 | 2.4 |
| xz | 0.6 | −1.6 | −9.9 | 0.3 | 24.6 | −1.6 |
| xy | 4.1 | 6.0 | −1.2 | 2.4 | −1.6 | 21.8 |

Its least eigenvalue is 11.2 GPa, so it resists every strain. Its inverse is the compliance S, and one over the sum of S's upper left nine entries is the static bulk modulus under even pressure, 29.3 GPa.

#### Grüneisen parameters

The force constants were calculated again in each of the twelve strained cells. A mode with eigenvector e and angular frequency ω then has γᵢ = −⟨e|∂D/∂εᵢ|e⟩/(2ω²) = −∂ln ω/∂εᵢ, where D is the dynamical matrix, and its volume parameter is the mean of γ along x, y and z. The optical modes at Γ are these. Modes within 0.005 THz share their mean. No separate long-range electric term is added to the phonons, so the splitting of longitudinal from transverse optical modes is missing at Γ and rough near it.

| Mode | THz | Mostly | γ xx | γ yy | γ zz | γ volume |
| --- | --- | --- | --- | --- | --- | --- |
| 4 | 1.43 | F 77% | −0.04 | 1.36 | −4.50 | −1.06 |
| 5 | 1.56 | F 49% | 4.45 | 8.17 | 1.13 | 4.58 |
| 6 | 1.64 | F 83% | 1.71 | 2.32 | 1.65 | 1.89 |
| 7 | 1.68 | F 67% | 1.75 | 3.09 | 2.35 | 2.40 |
| 8 | 1.80 | F 81% | 0.15 | 4.15 | 0.71 | 1.67 |
| 9 | 2.01 | F 63% | −0.20 | 2.33 | 0.89 | 1.00 |
| 10 | 2.21 | F 63% | 0.17 | −0.11 | −0.01 | 0.01 |
| 11 | 2.41 | F 59% | 0.74 | 2.63 | 2.71 | 2.03 |
| 12 | 2.52 | F 68% | 0.37 | 2.87 | 1.71 | 1.65 |
| 13 | 2.60 | F 67% | 1.28 | 1.71 | 1.09 | 1.36 |
| 14 | 2.65 | F 55% | −0.38 | 0.25 | 2.50 | 0.79 |
| 15 | 2.89 | F 68% | 1.27 | 0.56 | 0.85 | 0.90 |
| 16 | 2.99 | F 58% | 1.25 | 1.66 | 3.63 | 2.18 |
| 17 | 3.10 | F 61% | 0.88 | 0.75 | 2.82 | 1.48 |
| 18 | 3.13 | F 70% | 1.69 | 2.27 | 3.21 | 2.39 |
| 19 | 3.27 | F 74% | 1.60 | 2.21 | 0.81 | 1.54 |
| 20 | 3.45 | F 57% | 0.96 | 1.94 | 1.81 | 1.57 |
| 21 | 3.46 | F 69% | 0.30 | 0.90 | 0.34 | 0.51 |
| 22 | 3.61 | F 67% | 0.42 | 1.09 | 0.96 | 0.82 |
| 23 | 3.69 | F 81% | 0.66 | 1.43 | 1.35 | 1.14 |
| 24 | 3.82 | F 65% | 0.64 | 0.62 | 2.27 | 1.18 |
| 25 | 3.85 | F 78% | 1.10 | 1.69 | 1.92 | 1.57 |
| 26 | 4.12 | F 67% | 0.23 | 0.77 | 0.95 | 0.65 |
| 27 | 4.18 | F 71% | −0.19 | 0.56 | 0.70 | 0.36 |
| 28 | 4.28 | F 63% | 1.43 | 1.66 | 1.11 | 1.40 |
| 29 | 4.34 | F 67% | 0.94 | 1.62 | 1.36 | 1.31 |
| 30 | 4.50 | F 74% | 1.18 | 1.22 | 1.32 | 1.24 |
| 31 | 4.56 | F 74% | 0.56 | 1.31 | 1.08 | 0.98 |
| 32 | 4.72 | F 76% | 0.73 | 1.12 | 1.26 | 1.04 |
| 33 | 4.77 | F 81% | 0.36 | 0.77 | 0.85 | 0.66 |
| 34 | 4.96 | F 86% | 0.72 | 0.63 | 1.46 | 0.94 |
| 35 | 5.07 | F 72% | 1.05 | 0.52 | 1.33 | 0.97 |
| 36 | 5.22 | F 86% | 0.54 | 0.45 | 0.84 | 0.61 |
| 37 | 5.38 | F 78% | 0.38 | 0.33 | 0.70 | 0.47 |
| 38 | 5.62 | F 85% | 0.64 | 0.96 | 0.63 | 0.74 |
| 39 | 5.83 | F 85% | 0.84 | 0.99 | 0.29 | 0.71 |
| 40 | 6.03 | F 91% | 0.74 | 0.88 | 0.20 | 0.61 |
| 41 | 6.06 | F 87% | 0.59 | 0.61 | 0.52 | 0.57 |
| 42 | 6.17 | F 80% | 0.60 | 0.75 | 0.73 | 0.69 |
| 43 | 6.29 | F 87% | 1.15 | 1.19 | 1.24 | 1.19 |
| 44 | 6.52 | F 88% | 0.91 | 1.09 | 1.21 | 1.07 |
| 45 | 6.71 | F 78% | 1.19 | 1.38 | 0.88 | 1.15 |
| 46 | 6.98 | F 89% | 0.26 | 0.41 | 0.36 | 0.34 |
| 47 | 7.11 | F 84% | 0.37 | 0.56 | 0.36 | 0.43 |
| 48 | 7.32 | F 87% | 0.85 | 0.80 | 0.54 | 0.73 |
| 49 | 7.41 | F 85% | 0.76 | 0.92 | 0.88 | 0.85 |
| 50 | 7.63 | F 90% | 0.54 | 0.51 | 0.85 | 0.64 |
| 51 | 7.68 | F 84% | 0.28 | 0.63 | 0.29 | 0.40 |
| 52 | 8.01 | F 82% | 0.22 | 0.13 | 0.47 | 0.27 |
| 53 | 8.11 | F 87% | 0.27 | 0.58 | 0.30 | 0.38 |
| 54 | 8.35 | F 88% | 0.51 | 0.67 | 0.69 | 0.62 |
| 55 | 8.42 | F 90% | 0.19 | 0.19 | 0.38 | 0.25 |
| 56 | 8.58 | F 81% | 0.50 | 0.44 | 0.67 | 0.54 |
| 57 | 8.68 | F 88% | 0.48 | 0.37 | 0.55 | 0.47 |
| 58 | 8.72 | F 89% | 0.48 | 0.67 | 0.19 | 0.44 |
| 59 | 8.79 | F 79% | 0.39 | 0.44 | 0.56 | 0.46 |
| 60 | 8.89 | F 79% | 0.26 | 0.33 | 0.07 | 0.22 |
| 61 | 9.04 | F 84% | 0.25 | 0.20 | 0.52 | 0.32 |
| 62 | 9.17 | F 85% | 0.27 | 0.46 | 0.41 | 0.38 |
| 63 | 9.25 | F 89% | 0.70 | 0.20 | 0.41 | 0.44 |
| 64 | 9.39 | F 86% | 0.51 | 0.67 | 0.55 | 0.58 |
| 65 | 9.56 | F 87% | 0.56 | 0.43 | 0.64 | 0.54 |
| 66 | 9.63 | F 85% | 0.37 | 0.39 | 0.60 | 0.45 |
| 67 | 9.77 | F 76% | 0.29 | 0.58 | 0.48 | 0.45 |
| 68 | 9.84 | F 77% | 0.25 | 0.49 | 0.58 | 0.44 |
| 69 | 10.00 | F 92% | 0.16 | 0.55 | 0.26 | 0.33 |
| 70 | 10.12 | F 83% | 0.16 | 0.21 | −0.31 | 0.02 |
| 71 | 10.16 | F 80% | 0.20 | 0.46 | 0.21 | 0.29 |
| 72 | 10.29 | F 71% | 0.17 | 0.39 | 0.19 | 0.25 |
| 73 | 10.57 | F 76% | 0.18 | 0.65 | 0.56 | 0.46 |
| 74 | 10.87 | F 80% | 0.43 | 0.38 | 0.66 | 0.49 |
| 75 | 11.12 | F 74% | 0.06 | 0.58 | −0.02 | 0.21 |
| 76 | 11.35 | F 75% | 0.55 | 0.95 | 0.62 | 0.70 |
| 77 | 13.64 | F 88% | 0.67 | 0.31 | 0.78 | 0.59 |
| 78 | 14.17 | F 92% | 0.09 | 0.74 | 0.36 | 0.40 |
| 79 | 14.51 | F 93% | 0.70 | 0.43 | 0.74 | 0.62 |
| 80 | 14.91 | F 92% | 0.59 | 0.39 | 0.59 | 0.53 |
| 81 | 15.38 | F 88% | 0.38 | 0.58 | 0.33 | 0.43 |
| 82 | 15.67 | F 93% | 0.44 | 0.81 | 0.57 | 0.61 |
| 83 | 15.87 | F 75% | 0.25 | 0.87 | 0.95 | 0.69 |
| 84 | 16.45 | F 81% | 0.13 | 0.57 | 0.60 | 0.44 |
| 85 | 16.87 | F 76% | 0.53 | 0.58 | 0.73 | 0.61 |
| 86 | 17.56 | F 72% | 0.26 | 0.53 | 0.44 | 0.41 |
| 87 | 17.68 | F 75% | 0.12 | 0.81 | 0.33 | 0.42 |
| 88 | 17.81 | F 62% | 0.38 | 0.58 | 0.48 | 0.48 |
| 89 | 17.97 | F 73% | 0.34 | 0.36 | 0.49 | 0.39 |
| 90 | 18.38 | F 68% | −0.10 | 0.34 | 0.33 | 0.19 |
| 91 | 18.73 | F 70% | 0.03 | 0.44 | 0.50 | 0.32 |
| 92 | 19.05 | F 71% | 0.26 | 0.31 | 0.29 | 0.28 |
| 93 | 19.63 | F 61% | 0.32 | 0.09 | 0.27 | 0.23 |
| 94 | 19.77 | F 84% | 0.19 | 0.09 | 0.24 | 0.17 |
| 95 | 20.19 | F 83% | 0.18 | 0.16 | 0.23 | 0.19 |
| 96 | 20.31 | F 88% | 0.20 | 0.13 | 0.26 | 0.20 |
| 97 | 20.44 | F 91% | 0.01 | 0.23 | 0.20 | 0.14 |
| 98 | 20.74 | F 87% | 0.23 | 0.57 | 0.40 | 0.40 |
| 99 | 21.42 | F 63% | 0.13 | 0.16 | 0.29 | 0.19 |
| 100 | 21.98 | F 65% | 0.12 | 0.13 | 0.18 | 0.14 |
| 101 | 23.27 | F 62% | 0.07 | 0.01 | −0.04 | 0.01 |
| 102 | 24.23 | F 65% | 0.31 | −0.13 | 0.26 | 0.15 |

Over the whole mesh, with the branches numbered by frequency at each wave vector:

| Branch | Range (THz) | Mean γ | Its standard deviation | Heat capacity at 300 K (k) | Mostly |
| --- | --- | --- | --- | --- | --- |
| 1 | 0.37i to 1.11 | −9.63 | 30.17 | 0.933 | F 58% |
| 2 | 0.20 to 1.28 | −0.57 | 2.53 | 0.998 | F 58% |
| 3 | 0.28 to 1.46 | 0.08 | 1.63 | 0.997 | F 60% |
| 4 | 1.17 to 1.56 | 0.67 | 1.39 | 0.996 | F 62% |
| 5 | 1.36 to 1.76 | 1.33 | 1.00 | 0.995 | F 60% |
| 6 | 1.53 to 1.86 | 1.41 | 0.80 | 0.994 | F 63% |
| 7 | 1.68 to 2.00 | 1.54 | 0.82 | 0.993 | F 66% |
| 8 | 1.82 to 2.14 | 1.46 | 0.62 | 0.992 | F 67% |
| 9 | 1.93 to 2.28 | 1.24 | 0.47 | 0.991 | F 65% |
| 10 | 2.07 to 2.35 | 1.03 | 0.43 | 0.989 | F 65% |
| 11 | 2.23 to 2.44 | 1.33 | 0.46 | 0.988 | F 65% |
| 12 | 2.30 to 2.54 | 1.33 | 0.40 | 0.987 | F 66% |
| 13 | 2.47 to 2.67 | 1.16 | 0.39 | 0.986 | F 64% |
| 14 | 2.56 to 2.82 | 1.22 | 0.34 | 0.985 | F 63% |
| 15 | 2.66 to 2.93 | 1.31 | 0.31 | 0.983 | F 65% |
| 16 | 2.76 to 3.03 | 1.36 | 0.32 | 0.982 | F 65% |
| 17 | 2.90 to 3.12 | 1.31 | 0.31 | 0.981 | F 66% |
| 18 | 3.02 to 3.25 | 1.49 | 0.34 | 0.979 | F 66% |
| 19 | 3.14 to 3.34 | 1.44 | 0.30 | 0.978 | F 66% |
| 20 | 3.24 to 3.49 | 1.32 | 0.31 | 0.976 | F 66% |
| 21 | 3.35 to 3.59 | 1.29 | 0.21 | 0.975 | F 67% |
| 22 | 3.45 to 3.75 | 1.20 | 0.20 | 0.973 | F 70% |
| 23 | 3.63 to 3.81 | 1.26 | 0.21 | 0.971 | F 70% |
| 24 | 3.70 to 3.94 | 1.18 | 0.26 | 0.969 | F 71% |
| 25 | 3.83 to 4.05 | 1.13 | 0.23 | 0.968 | F 71% |
| 26 | 3.95 to 4.19 | 1.15 | 0.26 | 0.966 | F 70% |
| 27 | 4.03 to 4.27 | 1.15 | 0.21 | 0.964 | F 71% |
| 28 | 4.13 to 4.39 | 1.13 | 0.24 | 0.962 | F 70% |
| 29 | 4.30 to 4.51 | 1.03 | 0.18 | 0.959 | F 70% |
| 30 | 4.43 to 4.59 | 0.99 | 0.18 | 0.958 | F 73% |
| 31 | 4.52 to 4.75 | 1.02 | 0.21 | 0.955 | F 72% |
| 32 | 4.67 to 4.84 | 0.93 | 0.18 | 0.953 | F 74% |
| 33 | 4.77 to 4.98 | 1.04 | 0.15 | 0.951 | F 77% |
| 34 | 4.89 to 5.08 | 1.01 | 0.15 | 0.948 | F 73% |
| 35 | 5.04 to 5.24 | 0.86 | 0.11 | 0.945 | F 78% |
| 36 | 5.20 to 5.42 | 0.78 | 0.15 | 0.942 | F 79% |
| 37 | 5.32 to 5.57 | 0.66 | 0.13 | 0.939 | F 79% |
| 38 | 5.49 to 5.75 | 0.65 | 0.11 | 0.936 | F 80% |
| 39 | 5.72 to 5.90 | 0.77 | 0.11 | 0.931 | F 82% |
| 40 | 5.92 to 6.06 | 0.66 | 0.11 | 0.927 | F 87% |
| 41 | 6.01 to 6.17 | 0.66 | 0.11 | 0.925 | F 87% |
| 42 | 6.13 to 6.31 | 0.86 | 0.08 | 0.921 | F 88% |
| 43 | 6.24 to 6.42 | 0.94 | 0.17 | 0.918 | F 90% |
| 44 | 6.42 to 6.60 | 0.86 | 0.14 | 0.914 | F 88% |
| 45 | 6.58 to 6.85 | 0.93 | 0.10 | 0.910 | F 83% |
| 46 | 6.84 to 7.09 | 0.53 | 0.12 | 0.902 | F 88% |
| 47 | 7.05 to 7.21 | 0.54 | 0.11 | 0.898 | F 85% |
| 48 | 7.19 to 7.35 | 0.82 | 0.27 | 0.894 | F 87% |
| 49 | 7.31 to 7.48 | 0.75 | 0.20 | 0.891 | F 85% |
| 50 | 7.50 to 7.66 | 0.49 | 0.07 | 0.886 | F 87% |
| 51 | 7.61 to 7.83 | 0.47 | 0.08 | 0.882 | F 85% |
| 52 | 7.88 to 8.07 | 0.32 | 0.06 | 0.875 | F 86% |
| 53 | 7.93 to 8.14 | 0.44 | 0.06 | 0.872 | F 87% |
| 54 | 8.14 to 8.40 | 0.45 | 0.08 | 0.865 | F 87% |
| 55 | 8.29 to 8.51 | 0.44 | 0.09 | 0.863 | F 86% |
| 56 | 8.41 to 8.60 | 0.42 | 0.07 | 0.860 | F 87% |
| 57 | 8.47 to 8.68 | 0.39 | 0.05 | 0.856 | F 85% |
| 58 | 8.67 to 8.80 | 0.35 | 0.06 | 0.852 | F 85% |
| 59 | 8.77 to 8.89 | 0.41 | 0.07 | 0.849 | F 86% |
| 60 | 8.86 to 9.02 | 0.40 | 0.08 | 0.846 | F 86% |
| 61 | 8.96 to 9.13 | 0.42 | 0.09 | 0.843 | F 84% |
| 62 | 9.00 to 9.23 | 0.38 | 0.07 | 0.839 | F 85% |
| 63 | 9.19 to 9.31 | 0.36 | 0.05 | 0.836 | F 88% |
| 64 | 9.29 to 9.50 | 0.54 | 0.07 | 0.831 | F 83% |
| 65 | 9.45 to 9.65 | 0.51 | 0.09 | 0.827 | F 86% |
| 66 | 9.57 to 9.78 | 0.40 | 0.07 | 0.823 | F 85% |
| 67 | 9.66 to 9.83 | 0.44 | 0.05 | 0.820 | F 80% |
| 68 | 9.74 to 9.98 | 0.43 | 0.06 | 0.815 | F 83% |
| 69 | 9.99 to 10.09 | 0.36 | 0.05 | 0.811 | F 91% |
| 70 | 10.08 to 10.20 | 0.19 | 0.06 | 0.807 | F 79% |
| 71 | 10.11 to 10.31 | 0.15 | 0.09 | 0.804 | F 80% |
| 72 | 10.23 to 10.45 | 0.24 | 0.03 | 0.799 | F 74% |
| 73 | 10.57 to 10.68 | 0.50 | 0.02 | 0.790 | F 76% |
| 74 | 10.87 to 11.03 | 0.43 | 0.03 | 0.779 | F 78% |
| 75 | 11.12 to 11.28 | 0.24 | 0.04 | 0.771 | F 75% |
| 76 | 11.27 to 11.53 | 0.76 | 0.06 | 0.763 | F 77% |
| 77 | 13.61 to 13.77 | 0.57 | 0.01 | 0.682 | F 88% |
| 78 | 14.10 to 14.28 | 0.46 | 0.03 | 0.662 | F 93% |
| 79 | 14.50 to 14.71 | 0.60 | 0.02 | 0.646 | F 92% |
| 80 | 14.88 to 15.16 | 0.52 | 0.03 | 0.632 | F 92% |
| 81 | 15.25 to 15.47 | 0.48 | 0.03 | 0.619 | F 85% |
| 82 | 15.63 to 15.84 | 0.61 | 0.02 | 0.606 | F 94% |
| 83 | 15.87 to 16.14 | 0.62 | 0.04 | 0.595 | F 74% |
| 84 | 16.23 to 16.71 | 0.49 | 0.03 | 0.582 | F 83% |
| 85 | 16.81 to 17.43 | 0.51 | 0.04 | 0.554 | F 79% |
| 86 | 17.58 to 18.03 | 0.35 | 0.04 | 0.530 | F 71% |
| 87 | 17.67 to 18.23 | 0.40 | 0.04 | 0.525 | F 71% |
| 88 | 17.84 to 18.42 | 0.37 | 0.05 | 0.517 | F 69% |
| 89 | 17.96 to 18.64 | 0.39 | 0.05 | 0.510 | F 68% |
| 90 | 18.28 to 18.87 | 0.35 | 0.05 | 0.499 | F 67% |
| 91 | 18.71 to 19.21 | 0.34 | 0.03 | 0.490 | F 68% |
| 92 | 19.03 to 19.56 | 0.29 | 0.06 | 0.476 | F 73% |
| 93 | 19.54 to 19.84 | 0.17 | 0.08 | 0.464 | F 79% |
| 94 | 19.75 to 20.02 | 0.17 | 0.05 | 0.457 | F 84% |
| 95 | 20.03 to 20.30 | 0.24 | 0.02 | 0.448 | F 84% |
| 96 | 20.23 to 20.48 | 0.23 | 0.04 | 0.442 | F 83% |
| 97 | 20.39 to 20.63 | 0.31 | 0.06 | 0.435 | F 85% |
| 98 | 20.60 to 21.10 | 0.29 | 0.05 | 0.427 | F 74% |
| 99 | 20.83 to 21.55 | 0.21 | 0.05 | 0.414 | F 66% |
| 100 | 21.62 to 22.51 | 0.17 | 0.01 | 0.387 | F 62% |
| 101 | 23.18 to 23.48 | 0.05 | 0.02 | 0.350 | F 64% |
| 102 | 24.05 to 24.53 | 0.07 | 0.05 | 0.324 | F 65% |

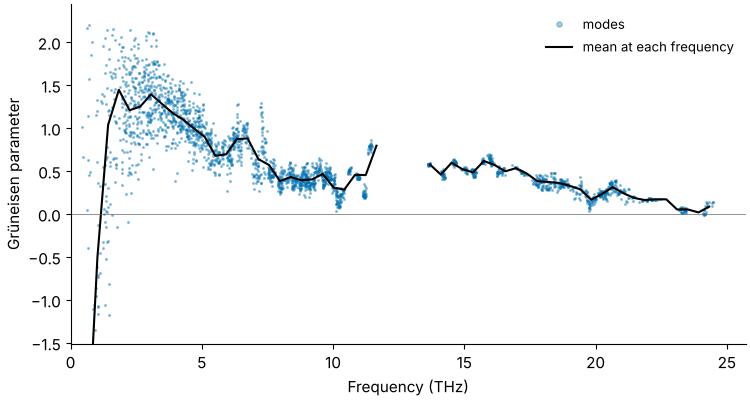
The volume Grüneisen parameters of 2,500 modes of S7 picked at random from the mesh, of which 44 lie outside the plot. A positive one softens as the crystal swells. Modes with a negative one hold 2.4% of the heat capacity at 300 K.

#### Expansion to first order

Warming at a fixed cell builds up a thermal pressure, positive in compression, whose slope with temperature is Σ c·γᵢ/V over the modes, where c is a mode's heat capacity. Letting the cell yield turns that into α = S·Σ c·γ/V. At 300 K, Cv = 2.4326 k per atom and V = 13.730 Å³ per atom, so Cv/V = 2.4461 MPa/K.

| Direction | γ, weighted by heat capacity | Thermal pressure's slope (MPa/K) | α (10⁻⁶/K) |
| --- | --- | --- | --- |
| xx | 0.355 | 0.869 | −17.99 |
| yy | 0.972 | 2.378 | 33.56 |
| zz | 0.526 | 1.286 | 18.05 |
| yz | −0.152 | −0.372 | −29.02 |
| xz | −0.132 | −0.324 | −0.75 |
| xy | 0.308 | 0.753 | 32.85 |

The first three add up to a volume coefficient of 33.6×10⁻⁶/K, and the shears are engineering strains. The tensor's principal values are −23.1, 11.2, 45.6×10⁻⁶/K. Zero-point motion alone swells the static cell by 0.91% in volume. The heat capacity at constant pressure adds T·V·α·C·α, which is 0.0367 k per atom at 300 K.

| T (K) | γ = αBV/Cv | α along a (10⁻⁶/K) | along b | along c | α volume | Volume over the static one (%) | Cp (J/(K mol of atoms)) |
| --- | --- | --- | --- | --- | --- | --- | --- |
| 30 | −0.942 | −26.37 | 11.74 | 7.89 | −8.83 | 0.879 | 2.277 |
| 40 | −0.331 | −27.28 | 12.71 | 11.22 | −4.85 | 0.872 | 3.564 |
| 50 | −0.038 | −27.33 | 13.56 | 14.07 | −0.75 | 0.869 | 4.848 |
| 75 | 0.251 | −25.87 | 15.46 | 18.98 | 8.11 | 0.879 | 7.851 |
| 100 | 0.343 | −24.02 | 17.03 | 21.93 | 14.68 | 0.908 | 10.434 |
| 125 | 0.379 | −22.47 | 18.32 | 23.86 | 19.52 | 0.951 | 12.585 |
| 150 | 0.394 | −21.27 | 19.37 | 25.21 | 23.18 | 1.004 | 14.373 |
| 200 | 0.404 | −19.64 | 20.94 | 27.00 | 28.24 | 1.134 | 17.135 |
| 250 | 0.404 | −18.63 | 22.00 | 28.13 | 31.48 | 1.284 | 19.107 |
| 300 | 0.403 | −17.98 | 22.73 | 28.88 | 33.63 | 1.447 | 20.531 |
| 350 | 0.401 | −17.54 | 23.23 | 29.41 | 35.12 | 1.619 | 21.578 |
| 400 | 0.400 | −17.22 | 23.58 | 29.79 | 36.18 | 1.797 | 22.363 |
| 450 | 0.399 | −16.99 | 23.85 | 30.07 | 36.96 | 1.980 | 22.967 |
| 500 | 0.398 | −16.82 | 24.04 | 30.28 | 37.55 | 2.167 | 23.442 |
| 600 | 0.396 | −16.59 | 24.31 | 30.57 | 38.35 | 2.546 | 24.139 |
| 700 | 0.395 | −16.44 | 24.48 | 30.76 | 38.85 | 2.933 | 24.630 |

Under 30 K the mesh is too coarse for the few modes that count. By 800 K the strain from warming has passed 1.7% in the mean or 3% in one direction, and a theory of first order gives no value.

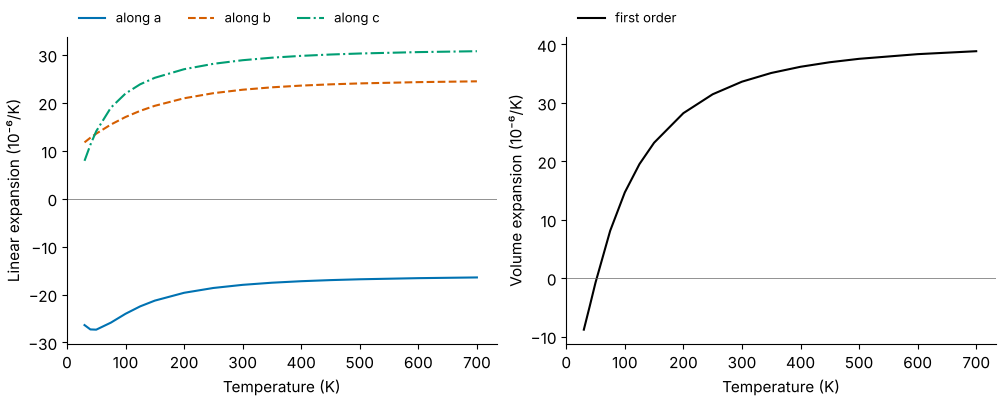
The coefficients of thermal expansion of S7, along the conventional cell's axes to first order (left) and of its volume (right). The first-order curves end before the strain from warming passes 1.7% in the mean or 3% in one direction.

#### The quasi-harmonic approximation over volume

At each of these volumes the cell's shape and the atoms were relaxed in the static potential, and the phonons were calculated again. Energies are in meV per atom, the static one being measured from the static minimum.

| Change (%) | Volume (Å³/atom) | Static energy | Static pressure (GPa) | Lowest mode (THz) | Mean (THz) | Phonons' free energy at 0 K | 300 K | 600 K | 900 K | In the fit |
| --- | --- | --- | --- | --- | --- | --- | --- | --- | --- | --- |
| −3.5 | 13.250 | 1.69 | 1.181 | 0.69i | 9.251 | 57.39 | 19.60 | −82.45 | −222.00 | no |
| −2.0 | 13.455 | 0.53 | 0.632 | 0.54i | 9.188 | 57.00 | 18.72 | −84.14 | −224.55 | no |
| −1.0 | 13.593 | 0.13 | 0.302 | 0.59i | 9.144 | 56.73 | 18.05 | −85.38 | −226.38 | no |
| 0.0 | 13.730 | 0.00 | 0.000 | 0.37i | 9.107 | 56.50 | 17.43 | −86.62 | −228.30 | no |
| 1.0 | 13.867 | 0.12 | −0.286 | 0.31i | 9.070 | 56.27 | 16.93 | −87.56 | −229.71 | no |
| 2.0 | 14.005 | 0.48 | −0.552 | 0.39i | 9.030 | 56.02 | 16.33 | −88.66 | −231.30 | no |
| 3.5 | 14.211 | 1.43 | −0.920 | 0.57i | 8.975 | 55.68 | 15.49 | −90.17 | −233.51 | no |
| 5.0 | 14.417 | 2.03 | −0.974 | 0.50i | 8.958 | 55.57 | 15.35 | −90.42 | −233.85 | no |
| 7.0 | 14.691 | 4.15 | −1.478 | 0.45i | 8.884 | 55.12 | 14.23 | −92.53 | −237.01 | no |
| 9.5 | 15.034 | 7.92 | −2.027 | 0.47i | 8.804 | 54.61 | 13.20 | −94.39 | −239.75 | no |

Modes that are imaginary or under 0.1 THz are left out of the sums, and take their entropy with them. So the fit uses the longest run of volumes round the static one in which a real lowest mode keeps a third of its frequency, the share that is left out changes by under 0.05%, the cell relaxed, and the results lie on smooth curves.

Fewer than five volumes remain, or the least free energy lies outside them even at 0 K, so this route gives no value.

#### Error bars

A repeat of S7 in a supercell of 204 atoms had 0.45% of its interpolated modes imaginary beyond 0.3i THz, so it gives no value, and the results are sensitive to those settings.

The potential was tested against r²SCAN+rVV10 (with one collinear order of the spins, and U = 4.50 eV on V, from the calculation of U) in a cell of 34 atoms of S7, at rest and with every atom moved at random by about 0.06 Å along each axis, one way and then the opposite way. The part of the forces that changes sign is harmonic, and the part that keeps its sign is anharmonic.

| Part | DFT's rms force (eV/Å) | The potential's over DFT's, by least squares | Rms miss |
| --- | --- | --- | --- |
| Harmonic | 1.5259 | 0.93 | 8% |
| Anharmonic | 0.3389 | 0.94 | 8% |

Scaling each set of constants to match DFT gives a further row. The expansion goes as the cubic constants over the square of the harmonic ones, γ as their plain ratio, B as the harmonic ones, and the entropy as −1.5R times their logarithm.

| Value | Source | Arithmetic | Change |
| --- | --- | --- | --- |
| Volume expansion, first order (10⁻⁶/K) | the potential against DFT | 33.63 × (0.93²/0.94 − 1) | −2.69 |
| Grüneisen parameter, αBV/Cv | the potential against DFT | 0.40 × (0.93/0.94 − 1) | 0.00 |
| Cp (J/(K mol of atoms)) | the expansion's bar | 2 × 2.69/79.90 × 0.31, which is Cp − Cv; 79.90 is the sum of the principal expansions without their signs | 0.02 |
| Vibrational entropy (J/(K mol of atoms)) | the potential against DFT | 1.5R × ln 0.93 | −0.91 |
| Static bulk modulus (GPa) | the potential against DFT | 29.31 × (1/0.93 − 1) | 2.21 |

A value's bar is the root of the sum of the squares of its changes, and at least one in the last place that is printed.

### The polymorph's values

| At 300 K | Value | Error bar | The bar covers |
| --- | --- | --- | --- |
| Volume expansion, first order (10⁻⁶/K) | 33.6 | ±2.7 | the potential against DFT |
| Grüneisen parameter, αBV/Cv | 0.40 | ±0.01 | the potential against DFT |
| Cp (J/(K mol of atoms)) | 20.53 | ±0.02 | the expansion's bar |
| Vibrational entropy (J/(K mol of atoms)) | 25.12 | ±0.91 | the potential against DFT |
| Static bulk modulus (GPa) | 29.3 | ±2.2 | the potential against DFT |
| Cp (J/(g K)) | 0.690 | ±0.001 | the expansion's bar |
| Debye temperature of the hot limit, from the mean square frequency (K) | 683 | not calculated | nothing |

The linear expansion of S7 at 300 K, to first order and in 10⁻⁶/K, is:

| Run | Along a | Along b | Along c | Least principal value | Middle | Greatest |
| --- | --- | --- | --- | --- | --- | --- |
| Main | −18.0 | 22.7 | 28.9 | −23.1 | 11.2 | 45.6 |

As a test, six supercells were drawn from the harmonic phonons' own distribution of displacements, with zero-point motion. This is the rms force that the harmonic constants miss in them, as a share of the whole, at the first of 100, 300 and 600 K where it passes 40%. A large share need not shift an element's mean frequency much.

| T (K) | All atoms of S7 | F | V | Sr |
| --- | --- | --- | --- | --- |
| 300 | 37% | 41% | 31% | 50% |
| 600 | 58% | 60% | 44% | 80% |

No bar covers anharmonicity beyond the quasi-harmonic level or the functional's error. The test against DFT enters only as overall ratios of the forces in a fixed cell, and strains nothing, so the potential's error can be far over these bars, most of all in the bulk modulus. A repeat of S7 in a supercell of 204 atoms had 0.45% of its interpolated modes imaginary beyond 0.3i THz, so it gives no value, and the results are sensitive to those settings. For S7 the route over volume gave too little to compare with, so the expansion's bar lacks the two theories' difference, which may be its largest part. With the force constants interpolated between the supercell's own wave vectors, S7 has imaginary modes down to 0.40i THz, which are left out of any sum that meets them. At q = (1/2, 1/2, 1/2) in the conventional cell's reciprocal axes, interpolation gives 0.40i THz, and a supercell that holds that wave vector gives 0.40i THz. So the structure may distort when cold, and values that hang on the lowest modes are unsure. The potential has no spins, so magnetic order, its heat capacity and its coupling to the lattice are left out. In S7 58% of the rms force at 600 K isn't harmonic, so its values at that temperature and above are rough. For Sr in S7 50% of the rms force isn't harmonic at 300 K, so that element's motion is rough from there. No separate long-range electric term is added to the phonons, so the splitting of longitudinal from transverse optical modes is missing at Γ and rough near it. Values above room temperature assume that the phase survives.

## Powder patterns and thermal motion of polymorph S7

DFT here is VASP in r²SCAN+rVV10.

The phonons here are calculated in the learned interatomic potential that was used for the structure search.

A powder pattern is how a laboratory would recognise the phase. The lines' places follow from the cell by Bragg's law, λ = 2d sin θ, and their strengths from the structure factor F = Σ f·exp(−2π² g·U·g)·exp(2πi g·r), summed over the atoms. Here g is the reciprocal vector of length 1/d, r an atom's place, U its tensor of mean square displacements, and f its scattering strength. For X-rays f starts at the atomic number and falls with sin θ/λ, and for neutrons it's a fixed length, which doesn't grow with the atomic number. Both come from standard tables for neutral, natural atoms. The wavelength is set to λ = 1.5406 Å (copper Kα₁) throughout.

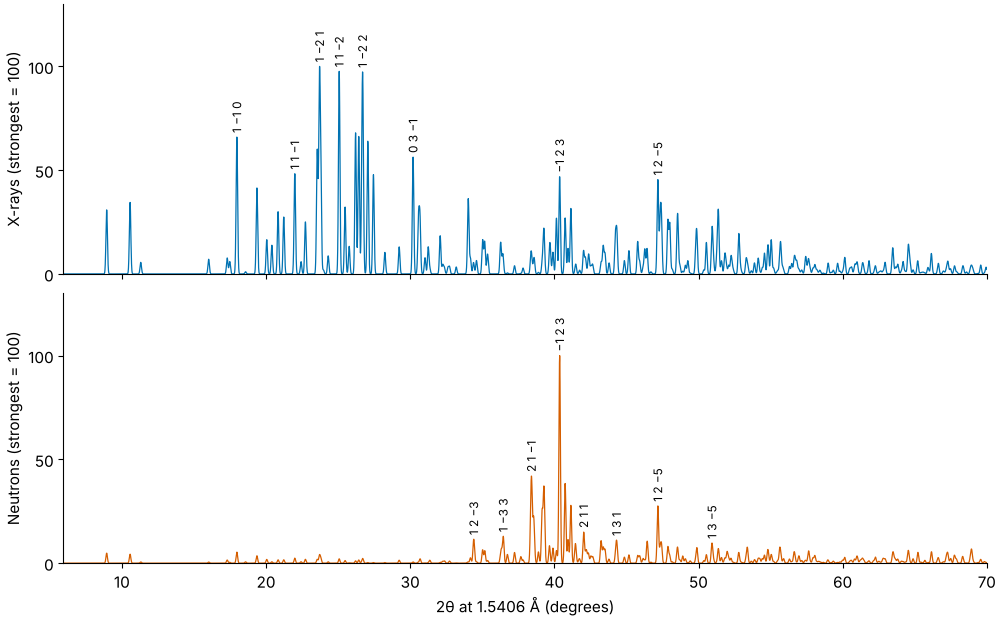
The calculated powder pattern of S7, for X-rays (top) and neutrons (bottom). Lines are given a full width of 0.12°, and some strong peaks are labelled, in the conventional cell of S7, by the reflection that adds the most at their top.

### Polymorph S7

DFT's static cell, in P1, has a = 5.301, b = 9.028 and c = 10.395 Å, with α = 108.2°, β = 91.8° and γ = 103.3°. The thermal strain comes from the learned potential's phonons in twelve strained cells. To first order it is the elastic compliance times Σ E·γ/V, where E is a mode's energy with its zero-point part, γ its Grüneisen tensor and V the volume. At 300 K that gives −0.41%, 0.83% and 1.03% along a, b and c. The cell then has a = 5.280, b = 9.105 and c = 10.502 Å, with α = 108.8°, β = 92.0° and γ = 102.6°, which is 1.4% larger in volume. The fractional coordinates are left as DFT's.

#### Thermal motion

An atom of mass m has U = Σ E·e·e*/(m·ω²), averaged over the mesh's wave vectors and summed over the branches, where E is a mode's energy with its zero-point part and e the atom's part of its eigenvector. These come from the learned potential's harmonic phonons, on a mesh of 12×8×6. A finite mesh misses a little of the longest waves' motion. At 300 K the distinct sites have the following, in Å², with B = 8π²U for the mean.

| Element and Wyckoff letter | x | y | z | Least U | Middle | Greatest | Mean U | B |
| --- | --- | --- | --- | --- | --- | --- | --- | --- |
| F a | 0.3228 | 0.5113 | 0.8593 | 0.0131 | 0.0203 | 0.0452 | 0.0262 | 2.07 |
| F a | 0.5439 | 0.6506 | 0.5934 | 0.0145 | 0.0262 | 0.0384 | 0.0264 | 2.08 |
| F a | 0.2085 | 0.6588 | 0.1449 | 0.0163 | 0.0314 | 0.0458 | 0.0311 | 2.46 |
| F a | 0.1874 | 0.9576 | 0.3072 | 0.0168 | 0.0306 | 0.0685 | 0.0386 | 3.05 |
| F a | 0.3623 | 0.9208 | 0.7141 | 0.0190 | 0.0261 | 0.0322 | 0.0258 | 2.03 |
| F a | 0.9343 | 0.1969 | 0.7036 | 0.0150 | 0.0250 | 0.0425 | 0.0275 | 2.17 |
| F a | 0.8274 | 0.3856 | 0.1633 | 0.0128 | 0.0269 | 0.0683 | 0.0360 | 2.84 |
| F a | 0.9348 | 0.8782 | 0.5453 | 0.0127 | 0.0301 | 0.0478 | 0.0302 | 2.38 |
| F a | 0.6529 | 0.0908 | 0.9942 | 0.0143 | 0.0366 | 0.0593 | 0.0367 | 2.90 |
| F a | 0.0012 | 0.2418 | 0.3292 | 0.0166 | 0.0418 | 0.0962 | 0.0516 | 4.07 |
| F a | 0.4575 | 0.8142 | 0.4351 | 0.0215 | 0.0372 | 0.0589 | 0.0392 | 3.10 |
| F a | 0.0047 | 0.6496 | 0.7950 | 0.0132 | 0.0250 | 0.0560 | 0.0314 | 2.48 |
| F a | 0.7926 | 0.7174 | 0.2699 | 0.0138 | 0.0268 | 0.0356 | 0.0254 | 2.00 |
| F a | 0.8204 | 0.9612 | 0.1466 | 0.0118 | 0.0484 | 0.0986 | 0.0529 | 4.18 |
| F a | 0.3484 | 0.2112 | 0.8484 | 0.0140 | 0.0316 | 0.0434 | 0.0297 | 2.34 |
| F a | 0.5330 | 0.1712 | 0.2438 | 0.0180 | 0.0311 | 0.1043 | 0.0511 | 4.04 |
| F a | 0.8705 | 0.4067 | 0.9167 | 0.0176 | 0.0271 | 0.0592 | 0.0346 | 2.73 |
| F a | 0.4219 | 0.5098 | 0.3247 | 0.0144 | 0.0181 | 0.0447 | 0.0257 | 2.03 |
| F a | 0.7672 | 0.6815 | 0.0235 | 0.0138 | 0.0211 | 0.0319 | 0.0223 | 1.76 |
| F a | 0.1456 | 0.2081 | 0.0867 | 0.0149 | 0.0344 | 0.0951 | 0.0481 | 3.80 |
| F a | 0.6495 | 0.3952 | 0.6822 | 0.0155 | 0.0287 | 0.0618 | 0.0353 | 2.79 |
| F a | 0.3125 | 0.1169 | 0.5767 | 0.0140 | 0.0223 | 0.0412 | 0.0258 | 2.04 |
| F a | 0.2324 | 0.8723 | 0.0343 | 0.0155 | 0.0221 | 0.0610 | 0.0329 | 2.59 |
| F a | 0.8689 | 0.5610 | 0.4408 | 0.0195 | 0.0269 | 0.0558 | 0.0341 | 2.69 |
| F a | 0.1154 | 0.4140 | 0.6074 | 0.0197 | 0.0351 | 0.0391 | 0.0313 | 2.47 |
| F a | 0.9306 | 0.9641 | 0.8013 | 0.0150 | 0.0287 | 0.0418 | 0.0285 | 2.25 |
| V a | 0.9767 | 0.4361 | 0.7656 | 0.0108 | 0.0172 | 0.0212 | 0.0164 | 1.30 |
| V a | 0.1542 | 0.0523 | 0.7044 | 0.0101 | 0.0168 | 0.0213 | 0.0161 | 1.27 |
| V a | 0.0366 | 0.8135 | 0.1571 | 0.0120 | 0.0173 | 0.0181 | 0.0158 | 1.25 |
| V a | 0.8338 | 0.1831 | 0.1589 | 0.0112 | 0.0175 | 0.0198 | 0.0162 | 1.28 |
| V a | 0.6701 | 0.6965 | 0.4401 | 0.0119 | 0.0134 | 0.0232 | 0.0162 | 1.28 |
| Sr a | 0.5391 | 0.7867 | 0.8504 | 0.0110 | 0.0193 | 0.0359 | 0.0220 | 1.74 |
| Sr a | 0.4362 | 0.3250 | 0.4574 | 0.0143 | 0.0301 | 0.0466 | 0.0304 | 2.40 |
| Sr a | 0.4474 | 0.4448 | 0.0663 | 0.0129 | 0.0159 | 0.0246 | 0.0178 | 1.40 |

| T (K) | Mean U of F | Mean U of V | Mean U of Sr |
| --- | --- | --- | --- |
| 0 | 0.0051 | 0.0019 | 0.0023 |
| 100 | 0.0127 | 0.0059 | 0.0082 |
| 200 | 0.0230 | 0.0109 | 0.0157 |
| 300 | 0.0338 | 0.0161 | 0.0234 |
| 400 | 0.0447 | 0.0214 | 0.0311 |
| 600 | 0.0666 | 0.0319 | 0.0466 |
| 900 | 0.0996 | 0.0477 | 0.0698 |

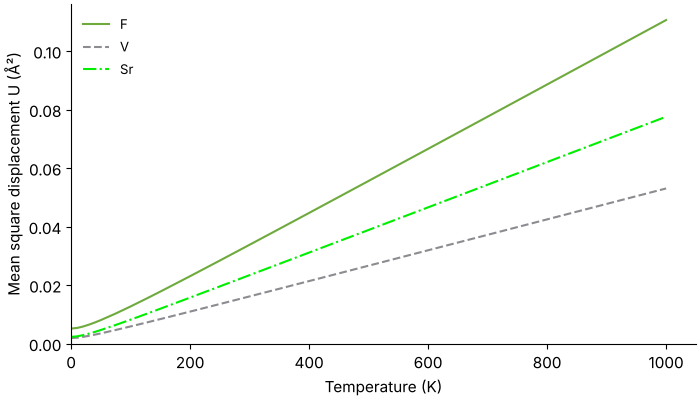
The harmonic mean square displacement along one direction in S7, averaged over directions and over each element's atoms. What remains at 0 K is zero-point motion.

#### The strongest X-ray line, worked through

For 1 1 −2, d = 3.5484 Å, so 2θ = 25.08° and sin θ/λ = 0.1409 per Å. Each element's sum is over its atoms in the calculated cell of 34, and holds their phases and thermal factors.

| Element | f (electrons) | Sum, real part | Imaginary part |
| --- | --- | --- | --- |
| F | 7.71 | −1.478 | 1.050 |
| V | 18.97 | −1.226 | −2.652 |
| Sr | 32.56 | −0.084 | −2.448 |

Adding f times each sum gives |F| = 127.5 electrons. The line's strength is |F|² times the number of equivalent reflections, 2, times the Lorentz and polarisation factor (1 + cos²2θ)/(sin²θ·cos θ) = 39.6. Neutrons have the same form without the factor 1 + cos²2θ.

#### Lines

From 2θ = 3.1° to 70°, 317 distinct reflections reach 1% of the strongest for X-rays or for neutrons. These are the 150 strongest. Reflections that overlap are listed apart.

| h k l | d (Å) | 2θ (°) | Equivalents | X-ray F (electrons) | X-ray strength (strongest = 100) | Neutron F (fm) | Neutron strength (strongest = 100) |
| --- | --- | --- | --- | --- | --- | --- | --- |
| 0 0 1 | 9.8782 | 8.94 | 2 | 25.0 | 31.6 | 7.4 | 6.9 |
| 0 1 0 | 8.3636 | 10.57 | 2 | 31.2 | 35.3 | 8.2 | 6.2 |
| 0 1 −1 | 7.8176 | 11.31 | 2 | 13.5 | 5.7 | 3.3 | 0.8 |
| 0 1 1 | 5.5278 | 16.02 | 2 | 21.6 | 7.3 | 4.4 | 0.8 |
| 1 0 0 | 5.1200 | 17.31 | 2 | 24.4 | 7.9 | 7.9 | 2.1 |
| 0 1 −2 | 5.0686 | 17.48 | 2 | 21.7 | 6.1 | 4.1 | 0.6 |
| 0 0 2 | 4.9391 | 17.94 | 2 | 21.8 | 5.9 | 3.3 | 0.3 |
| 1 −1 0 | 4.9300 | 17.98 | 2 | 71.5 | 62.8 | 15.1 | 7.3 |
| 1 −1 1 | 4.5793 | 19.37 | 2 | 63.5 | 42.5 | 13.6 | 5.1 |
| 0 2 −1 | 4.4251 | 20.05 | 2 | 41.5 | 16.9 | 9.9 | 2.6 |
| 1 0 1 | 4.3490 | 20.40 | 2 | 38.7 | 14.2 | 6.1 | 0.9 |
| −1 1 1 | 4.2602 | 20.83 | 2 | 58.2 | 30.7 | 9.8 | 2.3 |
| 0 2 0 | 4.1818 | 21.23 | 2 | 56.8 | 28.1 | 10.0 | 2.3 |
| 1 1 −1 | 4.0379 | 22.00 | 2 | 78.2 | 49.5 | 12.7 | 3.4 |
| 1 1 0 | 3.9608 | 22.43 | 2 | 27.9 | 6.0 | 6.8 | 1.0 |
| 0 2 −2 | 3.9088 | 22.73 | 2 | 58.3 | 25.7 | 11.4 | 2.6 |
| 1 0 −2 | 3.7746 | 23.55 | 2 | 93.0 | 60.6 | 11.7 | 2.6 |
| 1 −2 1 | 3.7504 | 23.70 | 2 | 114.9 | 91.3 | 16.8 | 5.2 |
| 0 1 2 | 3.7358 | 23.80 | 2 | 84.5 | 49.0 | 13.2 | 3.2 |
| 1 −1 2 | 3.6582 | 24.31 | 2 | 36.9 | 8.9 | 7.2 | 0.9 |
| 1 1 −2 | 3.5484 | 25.08 | 2 | 127.5 | 100.0 | 13.3 | 3.0 |
| 0 1 −3 | 3.4925 | 25.48 | 2 | 74.5 | 33.0 | 10.5 | 1.8 |
| 0 2 1 | 3.4545 | 25.77 | 2 | 48.5 | 13.6 | 3.6 | 0.2 |
| 1 1 1 | 3.3972 | 26.21 | 2 | 111.5 | 69.7 | 10.1 | 1.6 |
| 1 0 2 | 3.3693 | 26.43 | 2 | 111.1 | 67.9 | 12.0 | 2.2 |
| −1 1 2 | 3.3417 | 26.65 | 2 | 88.6 | 42.4 | 8.6 | 1.1 |
| 1 −2 2 | 3.3342 | 26.72 | 2 | 117.6 | 74.4 | 13.3 | 2.6 |
| 0 0 3 | 3.2927 | 27.06 | 2 | 111.9 | 65.6 | 5.3 | 0.4 |
| −1 2 1 | 3.2466 | 27.45 | 2 | 98.2 | 49.0 | 5.3 | 0.4 |
| 0 2 −3 | 3.1571 | 28.24 | 2 | 47.2 | 10.6 | 5.5 | 0.4 |
| 1 2 −1 | 3.0523 | 29.24 | 2 | 54.9 | 13.4 | 12.7 | 2.0 |
| 0 3 −1 | 2.9570 | 30.20 | 2 | 118.0 | 57.7 | 8.5 | 0.8 |
| 1 0 −3 | 2.9241 | 30.55 | 2 | 36.6 | 5.4 | 6.5 | 0.5 |
| 1 2 −2 | 2.9205 | 30.59 | 2 | 75.1 | 22.7 | 2.8 | 0.1 |
| 1 2 0 | 2.9120 | 30.68 | 2 | 77.5 | 24.1 | 5.6 | 0.4 |
| 0 3 −2 | 2.8800 | 31.03 | 2 | 45.3 | 8.0 | 3.2 | 0.1 |
| 1 −1 3 | 2.8600 | 31.25 | 2 | 58.5 | 13.2 | 5.1 | 0.3 |
| 0 3 0 | 2.7879 | 32.08 | 2 | 71.9 | 18.8 | 7.1 | 0.5 |
| 2 −1 0 | 2.6326 | 34.03 | 2 | 102.7 | 33.8 | 6.0 | 0.3 |
| 0 1 −4 | 2.6213 | 34.18 | 2 | 49.2 | 7.7 | 19.8 | 3.7 |
| 0 3 −3 | 2.6059 | 34.39 | 2 | 39.9 | 5.0 | 31.4 | 9.1 |
| 1 2 −3 | 2.6025 | 34.43 | 2 | 17.3 | 0.9 | 31.6 | 9.2 |
| 1 2 1 | 2.5905 | 34.60 | 2 | 46.4 | 6.6 | 10.3 | 1.0 |
| 2 0 0 | 2.5600 | 35.02 | 2 | 74.4 | 16.6 | 32.0 | 9.1 |
| −2 1 1 | 2.5502 | 35.16 | 2 | 64.7 | 12.5 | 8.9 | 0.7 |
| 2 0 −1 | 2.5492 | 35.18 | 2 | 34.2 | 3.5 | 29.8 | 7.8 |
| 2 −1 1 | 2.5375 | 35.34 | 2 | 43.3 | 5.5 | 10.2 | 0.9 |
| 0 2 −4 | 2.5343 | 35.39 | 2 | 42.7 | 5.3 | 11.2 | 1.1 |
| −1 3 1 | 2.4751 | 36.27 | 2 | 62.0 | 10.7 | 20.0 | 3.3 |
| 0 3 1 | 2.4734 | 36.29 | 2 | 42.3 | 5.0 | 17.9 | 2.7 |
| 0 0 4 | 2.4695 | 36.35 | 2 | 18.2 | 0.9 | 27.6 | 6.4 |
| 2 −2 0 | 2.4650 | 36.42 | 2 | 51.4 | 7.3 | 8.7 | 0.6 |
| 1 −3 3 | 2.4623 | 36.46 | 2 | 32.2 | 2.8 | 45.8 | 17.3 |
| 2 −2 1 | 2.4440 | 36.74 | 2 | 14.2 | 0.5 | 27.2 | 6.0 |
| 2 0 1 | 2.4127 | 37.24 | 2 | 39.3 | 4.1 | 30.4 | 7.4 |
| 1 3 −1 | 2.3444 | 38.36 | 2 | 48.0 | 5.7 | 53.6 | 21.6 |
| −2 2 1 | 2.3425 | 38.40 | 2 | 37.8 | 3.5 | 42.0 | 13.3 |
| 2 1 −1 | 2.3402 | 38.44 | 2 | 42.4 | 4.4 | 70.1 | 36.9 |
| 1 3 −2 | 2.3334 | 38.55 | 2 | 16.1 | 0.6 | 38.0 | 10.8 |
| −2 1 2 | 2.3329 | 38.56 | 2 | 36.3 | 3.2 | 44.3 | 14.7 |
| 1 0 −4 | 2.3299 | 38.61 | 2 | 47.3 | 5.4 | 34.4 | 8.8 |
| 2 −1 2 | 2.3136 | 38.90 | 2 | 18.2 | 0.8 | 32.4 | 7.7 |
| 1 −2 4 | 2.2993 | 39.15 | 2 | 35.2 | 2.9 | 67.6 | 33.2 |
| 1 −1 4 | 2.2924 | 39.27 | 2 | 90.3 | 19.0 | 75.7 | 41.5 |
| 2 −2 2 | 2.2897 | 39.32 | 2 | 41.7 | 4.1 | 45.2 | 14.7 |
| 1 1 3 | 2.2707 | 39.66 | 2 | 56.4 | 7.3 | 40.9 | 11.9 |
| 0 3 −4 | 2.2677 | 39.71 | 2 | 67.8 | 10.5 | 5.4 | 0.2 |
| 2 1 −2 | 2.2576 | 39.90 | 2 | 69.0 | 10.7 | 38.4 | 10.3 |
| 0 2 3 | 2.2445 | 40.14 | 2 | 103.2 | 23.7 | 15.8 | 1.7 |
| 1 2 −4 | 2.2443 | 40.15 | 2 | 41.7 | 3.9 | 31.6 | 6.9 |
| 1 2 2 | 2.2327 | 40.36 | 2 | 76.9 | 13.0 | 48.9 | 16.5 |
| −1 2 3 | 2.2325 | 40.37 | 2 | 116.7 | 29.9 | 120.5 | 100.0 |
| 1 3 0 | 2.2321 | 40.38 | 2 | 48.6 | 5.2 | 62.5 | 26.9 |
| 0 4 −2 | 2.2125 | 40.75 | 2 | 113.0 | 27.5 | 89.7 | 54.5 |
| 1 −4 2 | 2.2023 | 40.95 | 2 | 57.7 | 7.1 | 24.0 | 3.9 |
| 0 4 −1 | 2.2019 | 40.95 | 2 | 46.9 | 4.7 | 40.5 | 11.0 |
| 2 −3 1 | 2.1920 | 41.15 | 2 | 124.0 | 32.4 | 77.4 | 39.8 |
| 0 1 4 | 2.1770 | 41.44 | 2 | 25.8 | 1.4 | 37.1 | 9.0 |
| 2 0 2 | 2.1745 | 41.49 | 2 | 43.7 | 3.9 | 30.6 | 6.1 |
| 1 −3 4 | 2.1486 | 42.02 | 2 | 60.9 | 7.5 | 32.6 | 6.8 |
| 2 1 1 | 2.1474 | 42.04 | 2 | 45.8 | 4.2 | 48.2 | 14.9 |
| 2 0 −3 | 2.1419 | 42.16 | 2 | 61.2 | 7.5 | 26.9 | 4.6 |
| 0 3 2 | 2.1381 | 42.23 | 2 | 22.1 | 1.0 | 34.1 | 7.4 |
| −2 2 2 | 2.1301 | 42.40 | 2 | 51.5 | 5.2 | 10.4 | 0.7 |
| 0 4 0 | 2.0909 | 43.23 | 2 | 50.0 | 4.7 | 46.5 | 13.2 |
| 2 1 −3 | 2.0837 | 43.39 | 2 | 83.9 | 13.1 | 41.4 | 10.4 |
| 0 2 −5 | 2.0781 | 43.52 | 2 | 72.5 | 9.8 | 38.8 | 9.1 |
| 2 −1 3 | 2.0462 | 44.23 | 2 | 92.4 | 15.3 | 18.2 | 1.9 |
| −2 3 1 | 2.0442 | 44.27 | 2 | 50.8 | 4.6 | 35.6 | 7.4 |
| 1 3 1 | 2.0413 | 44.34 | 2 | 92.0 | 15.1 | 42.8 | 10.7 |
| 2 2 −2 | 2.0189 | 44.86 | 2 | 61.6 | 6.6 | 26.9 | 4.1 |
| 1 3 −4 | 2.0056 | 45.17 | 2 | 82.1 | 11.5 | 31.7 | 5.7 |
| 2 2 0 | 1.9804 | 45.78 | 2 | 97.5 | 15.7 | 30.4 | 5.1 |
| −1 4 1 | 1.9604 | 46.27 | 2 | 86.6 | 12.1 | 19.2 | 2.0 |
| 0 4 −4 | 1.9544 | 46.42 | 2 | 81.6 | 10.7 | 36.8 | 7.3 |
| 0 3 −5 | 1.9531 | 46.46 | 2 | 36.8 | 2.2 | 40.0 | 8.6 |
| 1 −2 5 | 1.9263 | 47.14 | 2 | 60.7 | 5.7 | 27.5 | 4.0 |
| 1 2 −5 | 1.9247 | 47.18 | 2 | 164.5 | 41.9 | 83.2 | 36.3 |
| 2 2 −3 | 1.9200 | 47.31 | 2 | 72.0 | 8.0 | 25.9 | 3.5 |
| 2 0 3 | 1.9186 | 47.34 | 2 | 61.0 | 5.7 | 28.8 | 4.3 |
| 1 0 −5 | 1.9175 | 47.37 | 2 | 93.1 | 13.3 | 24.3 | 3.1 |
| 1 −4 4 | 1.9151 | 47.43 | 2 | 82.0 | 10.3 | 34.0 | 6.0 |
| 1 2 3 | 1.9150 | 47.44 | 2 | 84.2 | 10.8 | 31.5 | 5.1 |
| 2 −4 1 | 1.8986 | 47.87 | 2 | 131.3 | 25.8 | 46.3 | 11.0 |
| 1 4 −2 | 1.8943 | 47.99 | 2 | 62.4 | 5.8 | 11.9 | 0.7 |
| 1 −1 5 | 1.8938 | 48.00 | 2 | 70.9 | 7.5 | 23.9 | 2.9 |
| −2 2 3 | 1.8930 | 48.02 | 2 | 89.2 | 11.8 | 13.7 | 1.0 |
| 2 −4 2 | 1.8752 | 48.51 | 2 | 73.4 | 7.8 | 22.2 | 2.5 |
| 2 1 −4 | 1.8734 | 48.56 | 2 | 122.0 | 21.6 | 40.3 | 8.1 |
| 1 −3 5 | 1.8609 | 48.90 | 2 | 30.5 | 1.3 | 31.6 | 4.9 |
| 1 4 −3 | 1.8484 | 49.26 | 2 | 68.3 | 6.6 | 7.2 | 0.3 |
| 2 −2 4 | 1.8291 | 49.81 | 2 | 92.5 | 11.7 | 22.0 | 2.3 |
| 1 3 2 | 1.8265 | 49.89 | 2 | 112.4 | 17.2 | 45.5 | 9.9 |
| 1 −5 2 | 1.8043 | 50.55 | 2 | 108.4 | 15.5 | 35.4 | 5.8 |
| 0 1 5 | 1.7920 | 50.92 | 2 | 63.7 | 5.3 | 28.8 | 3.8 |
| 1 3 −5 | 1.7908 | 50.95 | 2 | 92.1 | 11.0 | 30.7 | 4.3 |
| 1 −5 1 | 1.7878 | 51.05 | 2 | 63.1 | 5.2 | 20.8 | 2.0 |
| −1 1 5 | 1.7793 | 51.31 | 2 | 88.1 | 9.9 | 14.0 | 0.9 |
| 1 0 5 | 1.7769 | 51.38 | 2 | 145.7 | 27.1 | 40.2 | 7.3 |
| −1 4 2 | 1.7700 | 51.60 | 2 | 71.7 | 6.5 | 29.2 | 3.8 |
| 1 −5 3 | 1.7623 | 51.84 | 2 | 84.7 | 9.0 | 26.3 | 3.1 |
| 3 −1 0 | 1.7576 | 51.99 | 2 | 22.0 | 0.6 | 40.4 | 7.3 |
| 2 1 3 | 1.7326 | 52.79 | 2 | 124.5 | 18.6 | 39.0 | 6.6 |
| 1 −5 0 | 1.7174 | 53.30 | 2 | 72.9 | 6.2 | 27.9 | 3.3 |
| 3 0 −1 | 1.7146 | 53.39 | 2 | 30.7 | 1.1 | 39.8 | 6.8 |
| −3 2 1 | 1.7003 | 53.88 | 2 | 67.5 | 5.2 | 21.9 | 2.0 |
| 2 3 0 | 1.6926 | 54.14 | 2 | 82.5 | 7.7 | 27.0 | 3.0 |
| −3 1 2 | 1.6802 | 54.58 | 2 | 96.0 | 10.2 | 36.5 | 5.5 |
| 1 1 −6 | 1.6743 | 54.78 | 2 | 74.1 | 6.0 | 36.2 | 5.4 |
| 1 −5 4 | 1.6730 | 54.83 | 2 | 66.7 | 4.9 | 25.9 | 2.7 |
| 2 −4 4 | 1.6671 | 55.04 | 2 | 85.6 | 8.0 | 13.4 | 0.7 |
| 2 1 −5 | 1.6666 | 55.06 | 2 | 82.8 | 7.5 | 32.7 | 4.4 |
| 3 0 1 | 1.6507 | 55.63 | 2 | 75.9 | 6.1 | 47.5 | 9.0 |
| 3 −2 2 | 1.6488 | 55.70 | 2 | 110.6 | 13.0 | 32.8 | 4.3 |
| −1 3 4 | 1.6283 | 56.47 | 2 | 70.3 | 5.1 | 15.9 | 1.0 |
| 2 3 −4 | 1.6243 | 56.62 | 2 | 67.3 | 4.6 | 36.8 | 5.3 |
| 1 −3 6 | 1.6192 | 56.81 | 2 | 74.7 | 5.7 | 8.2 | 0.3 |
| 2 −3 5 | 1.5978 | 57.64 | 2 | 41.0 | 1.6 | 41.4 | 6.5 |
| 2 −5 0 | 1.5871 | 58.07 | 2 | 68.3 | 4.5 | 36.5 | 5.0 |
| 0 5 1 | 1.5645 | 58.99 | 2 | 71.5 | 4.8 | 12.0 | 0.5 |
| 1 5 −1 | 1.5487 | 59.65 | 2 | 74.3 | 5.0 | 9.9 | 0.4 |
| 0 2 −7 | 1.4994 | 61.83 | 2 | 88.0 | 6.5 | 21.6 | 1.6 |
| −3 4 1 | 1.4649 | 63.45 | 2 | 101.7 | 8.2 | 28.8 | 2.7 |
| −3 1 4 | 1.4638 | 63.50 | 2 | 90.7 | 6.5 | 42.0 | 5.8 |
| 0 5 2 | 1.4431 | 64.52 | 2 | 82.5 | 5.2 | 37.1 | 4.4 |
| 1 3 4 | 1.4422 | 64.57 | 2 | 81.8 | 5.1 | 35.0 | 3.9 |
| 0 6 −4 | 1.4400 | 64.68 | 2 | 80.1 | 4.9 | 9.7 | 0.3 |
| 0 0 7 | 1.4112 | 66.17 | 2 | 82.0 | 4.9 | 44.3 | 6.0 |
| 3 −5 2 | 1.3904 | 67.29 | 2 | 75.8 | 4.0 | 39.8 | 4.8 |
| −1 6 1 | 1.3610 | 68.94 | 2 | 62.3 | 2.6 | 53.2 | 8.2 |

### Limits

As a test, six supercells were drawn from the harmonic phonons' own distribution of displacements, with zero-point motion. This is the rms force that the harmonic constants miss in them, as a share of the whole, at the first of 100, 300 and 600 K where it passes 40%. A large share need not shift an element's mean frequency much.

| T (K) | All atoms of S7 | F | V | Sr |
| --- | --- | --- | --- | --- |
| 300 | 37% | 41% | 31% | 50% |
| 600 | 58% | 60% | 44% | 80% |

Texture, absorption, anomalous scattering and diffuse scattering are left out. The neutron pattern is the nuclei's alone, with no magnetic lines. With the force constants interpolated between the supercell's own wave vectors, S7 has imaginary modes down to 0.40i THz, which are left out of any sum that meets them. At q = (1/2, 1/2, 1/2) in the conventional cell's reciprocal axes, interpolation gives 0.40i THz, and a supercell that holds that wave vector gives 0.40i THz. So the structure may distort when cold, and values that hang on the lowest modes are unsure. In S7 58% of the rms force at 600 K isn't harmonic, so its values at that temperature and above are rough. For Sr in S7 50% of the rms force isn't harmonic at 300 K, so that element's motion is rough from there. No separate long-range electric term is added to the phonons, so the splitting of longitudinal from transverse optical modes is missing at Γ and rough near it.

## Optical properties of Sr3V5F26 in polymorph S7

It is one ordered structure, in space group P1.

#### Set-up

The cell has 34 atoms, and these vectors in Å, which fix the axes x, y and z and all fractional coordinates: a₁ = (5.3012, 0.0242, 0.0230); a₂ = (-2.1208, 8.7756, -0.0414); a₃ = (-0.3572, -3.3868, 9.8211). The ground state is that of r²SCAN+rVV10 in VASP, at 600 eV on a 5×3×3 mesh, with 277 valence electrons. A Hubbard U − J of 4.5 eV on the d shell of V is added, as calculated in VASP for this composition, chosen within the range tried to match HSE06's gap, and the structure is kept as it was relaxed, without a U and with the relaxation's own spins. The spins are parallel, as in the relaxation, which need not be the lowest order.

```
       N       E                     dE             d eps       ncg     rms          rms(c)
DAV:   1     0.739533211693E+04    0.73953E+04   -0.13451E+05 17511   0.205E+03
DAV:   2     0.125947369881E+04   -0.61359E+04   -0.59230E+04 22470   0.117E+03
DAV:   3    -0.172995625343E+03   -0.14325E+04   -0.13340E+04 30048   0.594E+02
DAV:   4    -0.455485598747E+03   -0.28249E+03   -0.27555E+03 31962   0.339E+02
DAV:   5    -0.489460726405E+03   -0.33975E+02   -0.33180E+02 32007   0.103E+02
DAV:   6    -0.494485288417E+03   -0.50246E+01   -0.48333E+01 31971   0.442E+01    0.554E+01
DAV:   7    -0.320188738669E+03    0.17430E+03   -0.12844E+02 28695   0.812E+01    0.305E+01
DAV:   8    -0.311985837487E+03    0.82029E+01   -0.75610E+01 30657   0.590E+01    0.217E+01
DAV:   9    -0.314035302550E+03   -0.20495E+01   -0.88881E+00 31098   0.240E+01    0.206E+01
DAV:  10    -0.314844146921E+03   -0.80884E+00   -0.16800E+00 31917   0.103E+01    0.152E+01
DAV:  11    -0.315478476960E+03   -0.63433E+00   -0.11165E+00 29982   0.121E+01    0.561E+00
DAV:  12    -0.315612020806E+03   -0.13354E+00   -0.33710E-01 31008   0.459E+00    0.269E+00
DAV:  13    -0.315671129083E+03   -0.59108E-01   -0.91098E-02 30549   0.377E+00    0.146E+00
DAV:  14    -0.315681560079E+03   -0.10431E-01   -0.21595E-02 30630   0.122E+00    0.105E+00
DAV:  15    -0.315681924760E+03   -0.36468E-03   -0.69569E-03 29946   0.122E+00    0.310E-01
DAV:  16    -0.315682947826E+03   -0.10231E-02   -0.19705E-03 30360   0.452E-01    0.211E-01
DAV:  17    -0.315683397867E+03   -0.45004E-03   -0.44161E-04 31575   0.213E-01    0.154E-01
DAV:  18    -0.315684129609E+03   -0.73174E-03   -0.35702E-04 22008   0.226E-01    0.136E-01
DAV:  19    -0.315685414963E+03   -0.12854E-02   -0.14917E-03 29937   0.378E-01    0.118E-01
DAV:  20    -0.315686171294E+03   -0.75633E-03   -0.67693E-04 23277   0.264E-01    0.108E-01
DAV:  21    -0.315687425720E+03   -0.12544E-02   -0.24462E-03 28623   0.507E-01    0.964E-02
DAV:  22    -0.315688479706E+03   -0.10540E-02   -0.29289E-03 27264   0.515E-01    0.768E-02
DAV:  23    -0.315689342705E+03   -0.86300E-03   -0.32366E-03 30072   0.551E-01    0.621E-02
DAV:  24    -0.315689932731E+03   -0.59003E-03   -0.21922E-03 26661   0.451E-01    0.488E-02
DAV:  25    -0.315690313879E+03   -0.38115E-03   -0.19188E-03 27912   0.416E-01    0.385E-02
DAV:  26    -0.315690526720E+03   -0.21284E-03   -0.38800E-04 20982   0.162E-01    0.307E-02
DAV:  27    -0.315690625752E+03   -0.99032E-04   -0.30493E-04 21144   0.158E-01    0.252E-02
DAV:  28    -0.315690691180E+03   -0.65428E-04   -0.14366E-04 19164   0.924E-02    0.214E-02
DAV:  29    -0.315690740381E+03   -0.49201E-04   -0.13021E-04 16608   0.113E-01    0.180E-02
DAV:  30    -0.315690774980E+03   -0.34599E-04   -0.98875E-05 18156   0.831E-02    0.159E-02
DAV:  31    -0.315690803139E+03   -0.28159E-04   -0.16382E-04 16869   0.127E-01    0.127E-02
DAV:  32    -0.315690826358E+03   -0.23218E-04   -0.27330E-04 21621   0.131E-01    0.108E-02
DAV:  33    -0.315690856674E+03   -0.30316E-04   -0.73442E-05 15384   0.616E-02    0.889E-03
DAV:  34    -0.315690862388E+03   -0.57145E-05   -0.97062E-06 11280   0.425E-02
   1 F= -.31569086E+03 E0= -.31569086E+03  d E =-.289599E-26  mag=     5.0000
```

Its density was then held while many empty bands were found on other meshes. ε₂ is the sum of the squared dipoles of all the vertical transitions at each energy, broadened by Gaussians of 0.1 eV, since tetrahedra need too much memory in so large a cell. This treats electrons and holes as independent, so it has no excitons, no local fields and no transitions that need a phonon. These are the optical run's main settings.

```
ENCUT = 600
NBANDS = 280
ISMEAR = 0
SIGMA = 0.1
ISPIN = 2
LDAU = True
LDAUL = -1 2 -1
LDAUU = 0.0 4.5 0.0
METAGGA = R2SCAN
LUSE_VDW = True
BPARAM = 11.95
CPARAM = 0.0093
ICHARG = 11
LOPTICS = True
OMEGAMAX = 120
NEDOS = 12001
CSHIFT = 1e-06
```

#### Convergence

On the 3×2×2 mesh VASP's real part begins with the static tensor:

```
  frequency dependent      REAL DIELECTRIC FUNCTION (independent particle, no local field effects) density-density
     E(ev)        X           Y           Z
    0.000000    2.484023    2.486601    2.561898
```

On the 4×3×2 mesh VASP's real part begins with the static tensor:

```
  frequency dependent      REAL DIELECTRIC FUNCTION (independent particle, no local field effects) density-density
     E(ev)        X           Y           Z
    0.000000    2.508301    2.510769    2.585923
```

| Mesh | Distinct points | Bands | Complete to (eV) | Least direct gap (eV) | ε₁(0) along x | Along y | Along z | Mean |
| --- | --- | --- | --- | --- | --- | --- | --- | --- |
| 3×2×2 | 8 | 280 | 27.3 | 3.277 | 2.484 | 2.486 | 2.562 | 2.511 |
| 4×3×2 | 14 | 300 | 29.73 | 3.267 | 2.508 | 2.511 | 2.586 | 2.535 |

A run is complete up to its top band's lowest level, measured from the valence top. VASP rounds the number of bands up to suit its processors, so two meshes can have unlike numbers. The finer mesh is the one used from here on. As a check, the static limit was also summed directly from the dipoles at the mesh's points, as ε = 1 + (8π e²/V) Σ w r²/ΔE, where r² is the squared dipole as a mean over x, y and z, with e² = 14.400 eV Å, V = 456.88 Å³ and w each point's weight with its spins. That gives 2.535, against 2.535 from VASP. Up to 25 eV, where both runs are complete, this sum is 2.383 on the coarser mesh and 2.383 on the finer. The table shows how this sum and the oscillator strengths build up with the transitions' energy.

| Up to (eV) | ε₁(0) so far | Electrons' worth of strength |
| --- | --- | --- |
| 4 | 1.007 | 0.03 |
| 5 | 1.023 | 0.16 |
| 6 | 1.199 | 1.95 |
| 7 | 1.365 | 4.24 |
| 8 | 1.519 | 7.11 |
| 9 | 1.694 | 11.33 |
| 10 | 1.820 | 15.06 |
| 11 | 1.881 | 17.28 |
| 12 | 1.925 | 19.19 |
| 14 | 2.026 | 24.81 |
| 16 | 2.093 | 29.78 |
| 18 | 2.142 | 34.52 |
| 20 | 2.195 | 40.82 |
| 22 | 2.247 | 48.51 |
| 24 | 2.332 | 63.53 |
| 26 | 2.416 | 80.81 |
| 28 | 2.456 | 90.38 |
| 30 | 2.483 | 97.89 |
| all | 2.535 | 124.74 |

A complete set of bands would give about the cell's 277 electrons, so 152 are missing, all in transitions above 29.73 eV. One electron's strength at the energy ΔE adds (4π e² ħ²/mV)/ΔE² = 3.02 eV²/ΔE² to the static permittivity. So the permittivity here is too low, by at most 152 × 3.02/29.73² = 0.52, and by less as far as those transitions lie higher.

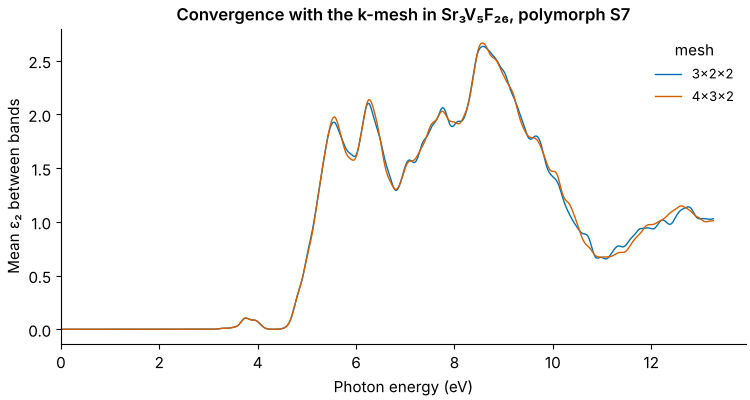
The mean ε₂ of transitions between bands on each k-mesh, as calculated, with no shift and no further smoothing.

#### The gap

The band edges were sought on the finer mesh and in a further run at the held density, at Γ and at the points where the band edges lay without a U. These are VASP's levels in eV round the gap, where the edges and the least direct gap lie.

```
 spin component 1
 k-point     1 :       0.5000    0.0000    0.0000
  band No.  band energies     occupation
    140      -0.4097      1.00000
    141      -0.2501      1.00000
    142       3.0163      0.00000
    143       3.1142      0.00000
```

So r²SCAN+rVV10+U has the valence top at (0.5, 0, 0), spin 1 and the conduction bottom at (0.5, 0, 0), spin 1, and its gap is 3.0163 − (-0.2501) = 3.266 eV. The least direct gap is 3.266 eV, at (0.5, 0, 0), spin 1.

A semilocal functional tends to make gaps too narrow, so the levels were calculated again in the hybrid HSE06, with no U. A gap needs fewer k-points than a spectrum does. It was run at 500 eV on a 3×2×2 mesh, with the points where the band edges lay without a U added at no weight where the mesh lacks them. r²SCAN+U was run first with the same settings and no rVV10, to give the starting orbitals and a gap to compare with.

```
 spin component 1
 k-point     1 :       0.0000    0.0000    0.0000
  band No.  band energies     occupation
    140      -0.4487      1.00000
    141      -0.2883      1.00000
    142       3.0408      0.00000
    143       3.0915      0.00000
 k-point     2 :       0.3333    0.0000    0.0000
  band No.  band energies     occupation
    140      -0.4191      1.00000
    141      -0.2559      1.00000
    142       3.0262      0.00000
    143       3.1117      0.00000
 k-point     3 :       0.0000    0.5000    0.0000
  band No.  band energies     occupation
    140      -0.4498      1.00000
    141      -0.3053      1.00000
    142       3.0413      0.00000
    143       3.0854      0.00000
 k-point     4 :       0.3333    0.5000    0.0000
  band No.  band energies     occupation
    140      -0.4213      1.00000
    141      -0.2787      1.00000
    142       3.0275      0.00000
    143       3.1087      0.00000
 k-point     5 :       0.0000    0.0000    0.5000
  band No.  band energies     occupation
    140      -0.4482      1.00000
    141      -0.2899      1.00000
    142       3.0394      0.00000
    143       3.0895      0.00000
 k-point     6 :       0.3333    0.0000    0.5000
  band No.  band energies     occupation
    140      -0.4197      1.00000
    141      -0.2559      1.00000
    142       3.0268      0.00000
    143       3.1117      0.00000
 k-point     7 :       0.0000    0.5000    0.5000
  band No.  band energies     occupation
    140      -0.4492      1.00000
    141      -0.3053      1.00000
    142       3.0405      0.00000
    143       3.0840      0.00000
 k-point     8 :       0.3333    0.5000    0.5000
  band No.  band energies     occupation
    140      -0.4224      1.00000
    141      -0.2785      1.00000
    142       3.0276      0.00000
    143       3.1112      0.00000
 k-point     9 :       0.4000    0.0000    0.3333
  band No.  band energies     occupation
    140      -0.4149      1.00000
    141      -0.2524      1.00000
    142       3.0232      0.00000
    143       3.1163      0.00000
 spin component 2
 k-point     1 :       0.0000    0.0000    0.0000
  band No.  band energies     occupation
    135      -1.5204      1.00000
    136      -1.4754      1.00000
    137       3.8537      0.00000
    138       3.9126      0.00000
 k-point     2 :       0.3333    0.0000    0.0000
  band No.  band energies     occupation
    135      -1.5171      1.00000
    136      -1.4528      1.00000
    137       3.8399      0.00000
    138       3.9244      0.00000
 k-point     3 :       0.0000    0.5000    0.0000
  band No.  band energies     occupation
    135      -1.5444      1.00000
    136      -1.4829      1.00000
    137       3.8536      0.00000
    138       3.9092      0.00000
 k-point     4 :       0.3333    0.5000    0.0000
  band No.  band energies     occupation
    135      -1.4955      1.00000
    136      -1.4652      1.00000
    137       3.8410      0.00000
    138       3.9246      0.00000
 k-point     5 :       0.0000    0.0000    0.5000
  band No.  band energies     occupation
    135      -1.5316      1.00000
    136      -1.4646      1.00000
    137       3.8523      0.00000
    138       3.9120      0.00000
 k-point     6 :       0.3333    0.0000    0.5000
  band No.  band energies     occupation
    135      -1.5147      1.00000
    136      -1.4576      1.00000
    137       3.8413      0.00000
    138       3.9241      0.00000
 k-point     7 :       0.0000    0.5000    0.5000
  band No.  band energies     occupation
    135      -1.5167      1.00000
    136      -1.4944      1.00000
    137       3.8524      0.00000
    138       3.9081      0.00000
 k-point     8 :       0.3333    0.5000    0.5000
  band No.  band energies     occupation
    135      -1.5072      1.00000
    136      -1.4426      1.00000
    137       3.8418      0.00000
    138       3.9264      0.00000
 k-point     9 :       0.4000    0.0000    0.3333
  band No.  band energies     occupation
    135      -1.5188      1.00000
    136      -1.4512      1.00000
    137       3.8380      0.00000
    138       3.9267      0.00000
```

Its gap is 3.0232 − (-0.2524) = 3.276 eV, and its least direct gap among these few points 3.276 eV. The hybrid then took these settings and cycles.

```
ENCUT = 500
NBANDS = 160
ISPIN = 2
GGA = PE
LHFCALC = True
HFSCREEN = 0.20787
PRECFOCK = Fast
```

```
       N       E                     dE             d eps       ncg     rms          rms(c)
DAV:   1    -0.283984712856E+03   -0.28398E+03   -0.38258E+00  9360   0.171E+01    0.335E+00
DAV:   2    -0.283985398556E+03   -0.68570E-03   -0.34798E-01 11300   0.455E+00    0.505E+00
DAV:   3    -0.283984549400E+03    0.84916E-03   -0.49788E-02 10980   0.195E+00    0.445E+00
DAV:   4    -0.283984949854E+03   -0.40045E-03   -0.44054E-03  7000   0.508E-01    0.344E+00
DAV:   5    -0.283983241420E+03    0.17084E-02   -0.22135E-03  5720   0.628E-01    0.262E+00
DAV:   6    -0.283982569738E+03    0.67168E-03   -0.12114E-03  3960   0.335E-01    0.199E+00
DAV:   7    -0.283982300653E+03    0.26909E-03   -0.15801E-03  4680   0.337E-01
   1 F= -.28398230E+03 E0= -.28398230E+03  d E =-.292343E-18  mag=     5.0000
```

These are its levels at every point that was run.

```
 spin component 1
 k-point     1 :       0.0000    0.0000    0.0000
  band No.  band energies     occupation
    140      -0.4336      1.00000
    141      -0.2589      1.00000
    142       3.0467      0.00000
    143       3.0856      0.00000
 k-point     2 :       0.3333    0.0000    0.0000
  band No.  band energies     occupation
    140      -0.4199      1.00000
    141      -0.2388      1.00000
    142       3.0334      0.00000
    143       3.1078      0.00000
 k-point     3 :       0.0000    0.5000    0.0000
  band No.  band energies     occupation
    140      -0.4365      1.00000
    141      -0.2742      1.00000
    142       3.0480      0.00000
    143       3.0811      0.00000
 k-point     4 :       0.3333    0.5000    0.0000
  band No.  band energies     occupation
    140      -0.4217      1.00000
    141      -0.2586      1.00000
    142       3.0353      0.00000
    143       3.1079      0.00000
 k-point     5 :       0.0000    0.0000    0.5000
  band No.  band energies     occupation
    140      -0.4349      1.00000
    141      -0.2588      1.00000
    142       3.0445      0.00000
    143       3.0849      0.00000
 k-point     6 :       0.3333    0.0000    0.5000
  band No.  band energies     occupation
    140      -0.4203      1.00000
    141      -0.2387      1.00000
    142       3.0339      0.00000
    143       3.1091      0.00000
 k-point     7 :       0.0000    0.5000    0.5000
  band No.  band energies     occupation
    140      -0.4350      1.00000
    141      -0.2746      1.00000
    142       3.0472      0.00000
    143       3.0784      0.00000
 k-point     8 :       0.3333    0.5000    0.5000
  band No.  band energies     occupation
    140      -0.4221      1.00000
    141      -0.2583      1.00000
    142       3.0356      0.00000
    143       3.1096      0.00000
 k-point     9 :       0.4000    0.0000    0.3333
  band No.  band energies     occupation
    140      -0.4180      1.00000
    141      -0.2362      1.00000
    142       3.0303      0.00000
    143       3.1141      0.00000
 spin component 2
 k-point     1 :       0.0000    0.0000    0.0000
  band No.  band energies     occupation
    135      -2.6508      1.00000
    136      -2.6131      1.00000
    137       3.6807      0.00000
    138       3.7237      0.00000
 k-point     2 :       0.3333    0.0000    0.0000
  band No.  band energies     occupation
    135      -2.6601      1.00000
    136      -2.5922      1.00000
    137       3.6668      0.00000
    138       3.7417      0.00000
 k-point     3 :       0.0000    0.5000    0.0000
  band No.  band energies     occupation
    135      -2.6888      1.00000
    136      -2.6175      1.00000
    137       3.6809      0.00000
    138       3.7213      0.00000
 k-point     4 :       0.3333    0.5000    0.0000
  band No.  band energies     occupation
    135      -2.6393      1.00000
    136      -2.6058      1.00000
    137       3.6680      0.00000
    138       3.7425      0.00000
 k-point     5 :       0.0000    0.0000    0.5000
  band No.  band energies     occupation
    135      -2.6664      1.00000
    136      -2.5994      1.00000
    137       3.6782      0.00000
    138       3.7247      0.00000
 k-point     6 :       0.3333    0.0000    0.5000
  band No.  band energies     occupation
    135      -2.6598      1.00000
    136      -2.5964      1.00000
    137       3.6680      0.00000
    138       3.7427      0.00000
 k-point     7 :       0.0000    0.5000    0.5000
  band No.  band energies     occupation
    135      -2.6602      1.00000
    136      -2.6272      1.00000
    137       3.6797      0.00000
    138       3.7192      0.00000
 k-point     8 :       0.3333    0.5000    0.5000
  band No.  band energies     occupation
    135      -2.6491      1.00000
    136      -2.5822      1.00000
    137       3.6687      0.00000
    138       3.7434      0.00000
 k-point     9 :       0.4000    0.0000    0.3333
  band No.  band energies     occupation
    135      -2.6652      1.00000
    136      -2.5912      1.00000
    137       3.6644      0.00000
    138       3.7463      0.00000
```

The valence top lies at (0.4, 0, 0.333) in spin 1 and the conduction bottom at (0.4, 0, 0.333) in spin 1, so the gap is 3.0303 − (-0.2362) = 3.267 eV. Among these points the least direct gap is 3.267 eV, at (0.4, 0, 0.333). At the same settings the hybrid thus changes the gap by -0.009 eV. Those settings, with no rVV10, a lower cutoff and fewer points, take the gap from r²SCAN+rVV10+U's 3.266 to 3.276 eV, which no error bar here covers. Against the gap of the spectrum's own bands, HSE06's lies 3.2665 − 3.2664 = 0.0001 eV higher. Moving all their empty levels up by that puts their least direct gap at 3.266 + 0.000 = 3.27 eV.

U was chosen so that r²SCAN+U gives HSE06's gap in this composition, so the two gaps agree largely by construction.

These are the gaps within each spin, from the levels of those two runs.

| Spin | r²SCAN+U (eV) | HSE06 (eV) | Change |
| --- | --- | --- | --- |
| 1 | 3.276 | 3.266 | -0.010 |
| 2 | 5.280 | 6.247 | +0.967 |

So one shift doesn't suit every transition. The table of error bars also has the values with all of them moved by 0.967 eV, which shows what that could do to the permittivity and index, and doesn't apply to the edge.

For an error bar both were run again on a 2×1×1 mesh. First r²SCAN+U, then HSE06:

```
 spin component 1
 k-point     2 :       0.5000    0.0000    0.0000
  band No.  band energies     occupation
    140      -0.4103      1.00000
    141      -0.2514      1.00000
    142       3.0169      0.00000
    143       3.1175      0.00000
```

```
 spin component 1
 k-point     2 :       0.5000    0.0000    0.0000
  band No.  band energies     occupation
    140      -0.4150      1.00000
    141      -0.2351      1.00000
    142       3.0285      0.00000
    143       3.1185      0.00000
```

Here the gaps are 3.0169 − (-0.2514) = 3.268 eV and 3.0285 − (-0.2351) = 3.264 eV, so the hybrid's change is -0.005 eV. HSE06's gaps on the two meshes differ by |3.2665 − 3.2636| = 0.0029 eV.

Spin–orbit coupling was left out, since without a U no p, d or f shell of arsenic or a heavier element makes up 5% of either band edge.

#### Which transitions are allowed

A transition's oscillator strength along an axis is f = ΔE |r|² / (ħ²/2m), with r the dipole between its two states, read from VASP's file WAVEDER. It is added up over degenerate levels, for one spin. ħ²/2m is 3.810 eV Å². Here and below, physical constants are CODATA's. V1 is the highest filled band and C1 the lowest empty one. Here a transition counts as allowed if f reaches 0.05 along some axis, as forbidden if it stays under 0.001, and as weak in between. These are the lowest at the points of the further run, among those from at most the 11 highest filled bands to at most the 7 lowest empty ones, with r²SCAN+rVV10+U's own energies.

At (0.5, 0, 0):

| ΔE (eV) | Spin | From | To | r² along x, y, z (Å²) | f along x | f along y | f along z | Kind |
| --- | --- | --- | --- | --- | --- | --- | --- | --- |
| 3.266 | 1 | V1 (V d 61% and F p 38%) | C1 (V d 84% and F p 14%) | 0.0001, 0.0028, 0.0001 | 0.0001 | 0.0024 | 0.0001 | weak |
| 3.364 | 1 | V1 (V d 61% and F p 38%) | C2 (V d 84% and F p 15%) | 0.0003, 0.0006, 0.0002 | 0.0003 | 0.0006 | 0.0002 | forbidden |
| 3.426 | 1 | V2 (V d 59% and F p 40%) | C1 (V d 84% and F p 14%) | 0.0002, 0.0000, 0.0000 | 0.0002 | 0.0000 | 0.0000 | forbidden |
| 3.436 | 1 | V1 (V d 61% and F p 38%) | C3 (V d 85% and F p 14%) | 0.0003, 0.0000, 0.0004 | 0.0002 | 0.0000 | 0.0004 | forbidden |
| 3.480 | 1 | V1 (V d 61% and F p 38%) | C4 (V d 83% and F p 16%) | 0.0008, 0.0000, 0.0000 | 0.0007 | 0.0000 | 0.0000 | forbidden |
| 3.500 | 1 | V1 (V d 61% and F p 38%) | C5 (V d 84% and F p 14%) | 0.0003, 0.0002, 0.0009 | 0.0003 | 0.0002 | 0.0008 | forbidden |
| 3.524 | 1 | V2 (V d 59% and F p 40%) | C2 (V d 84% and F p 15%) | 0.0003, 0.0003, 0.0000 | 0.0003 | 0.0003 | 0.0000 | forbidden |
| 3.527 | 1 | V1 (V d 61% and F p 38%) | C6 (V d 85% and F p 14%) | 0.0001, 0.0000, 0.0001 | 0.0001 | 0.0000 | 0.0001 | forbidden |
| 3.558 | 1 | V1 (V d 61% and F p 38%) | C7 (V d 83% and F p 16%) | 0.0003, 0.0008, 0.0008 | 0.0003 | 0.0007 | 0.0007 | forbidden |
| 3.596 | 1 | V2 (V d 59% and F p 40%) | C3 (V d 85% and F p 14%) | 0.0012, 0.0009, 0.0000 | 0.0011 | 0.0008 | 0.0000 | weak |
| 3.596 | 1 | V3 (V d 58% and F p 41%) | C1 (V d 84% and F p 14%) | 0.0001, 0.0000, 0.0004 | 0.0001 | 0.0000 | 0.0004 | forbidden |
| 3.639 | 1 | V2 (V d 59% and F p 40%) | C4 (V d 83% and F p 16%) | 0.0000, 0.0001, 0.0004 | 0.0000 | 0.0001 | 0.0004 | forbidden |

At (0.4, 0, 0.333):

| ΔE (eV) | Spin | From | To | r² along x, y, z (Å²) | f along x | f along y | f along z | Kind |
| --- | --- | --- | --- | --- | --- | --- | --- | --- |
| 3.271 | 1 | V1 (V d 61% and F p 38%) | C1 (V d 84% and F p 15%) | 0.0009, 0.0036, 0.0001 | 0.0007 | 0.0031 | 0.0001 | weak |
| 3.364 | 1 | V1 (V d 61% and F p 38%) | C2 (V d 84% and F p 15%) | 0.0005, 0.0001, 0.0001 | 0.0004 | 0.0001 | 0.0001 | forbidden |
| 3.433 | 1 | V2 (V d 60% and F p 40%) | C1 (V d 84% and F p 15%) | 0.0002, 0.0000, 0.0001 | 0.0002 | 0.0000 | 0.0001 | forbidden |
| 3.437 | 1 | V1 (V d 61% and F p 38%) | C3 (V d 85% and F p 14%) | 0.0003, 0.0006, 0.0006 | 0.0002 | 0.0005 | 0.0006 | forbidden |
| 3.479 | 1 | V1 (V d 61% and F p 38%) | C4 (V d 83% and F p 16%) | 0.0007, 0.0003, 0.0000 | 0.0007 | 0.0003 | 0.0000 | forbidden |
| 3.506 | 1 | V1 (V d 61% and F p 38%) | C5 (V d 84% and F p 15%) | 0.0003, 0.0001, 0.0002 | 0.0003 | 0.0001 | 0.0002 | forbidden |
| 3.526 | 1 | V2 (V d 60% and F p 40%) | C2 (V d 84% and F p 15%) | 0.0003, 0.0005, 0.0000 | 0.0002 | 0.0005 | 0.0000 | forbidden |
| 3.537 | 1 | V1 (V d 61% and F p 38%) | C6 (V d 84% and F p 15%) | 0.0001, 0.0000, 0.0002 | 0.0001 | 0.0000 | 0.0002 | forbidden |
| 3.557 | 1 | V1 (V d 61% and F p 38%) | C7 (V d 84% and F p 15%) | 0.0003, 0.0006, 0.0008 | 0.0003 | 0.0006 | 0.0008 | forbidden |
| 3.598 | 1 | V3 (V d 58% and F p 41%) | C1 (V d 84% and F p 15%) | 0.0000, 0.0001, 0.0003 | 0.0000 | 0.0001 | 0.0003 | forbidden |
| 3.599 | 1 | V2 (V d 60% and F p 40%) | C3 (V d 85% and F p 14%) | 0.0009, 0.0008, 0.0001 | 0.0009 | 0.0007 | 0.0001 | forbidden |
| 3.641 | 1 | V2 (V d 60% and F p 40%) | C4 (V d 83% and F p 16%) | 0.0001, 0.0002, 0.0007 | 0.0001 | 0.0002 | 0.0007 | forbidden |

At Γ:

| ΔE (eV) | Spin | From | To | r² along x, y, z (Å²) | f along x | f along y | f along z | Kind |
| --- | --- | --- | --- | --- | --- | --- | --- | --- |
| 3.322 | 1 | V1 (V d 62% and F p 37%) | C1 (V d 84% and F p 15%) | 0.0002, 0.0002, 0.0000 | 0.0002 | 0.0002 | 0.0000 | forbidden |
| 3.372 | 1 | V1 (V d 62% and F p 37%) | C2 (V d 85% and F p 14%) | 0.0000, 0.0000, 0.0001 | 0.0000 | 0.0000 | 0.0001 | forbidden |
| 3.482 | 1 | V1 (V d 62% and F p 37%) | C3 (V d 85% and F p 14%) | 0.0001, 0.0009, 0.0000 | 0.0001 | 0.0008 | 0.0000 | forbidden |
| 3.485 | 1 | V2 (V d 61% and F p 38%) | C1 (V d 84% and F p 15%) | 0.0001, 0.0000, 0.0001 | 0.0001 | 0.0000 | 0.0001 | forbidden |
| 3.498 | 1 | V1 (V d 62% and F p 37%) | C4 (V d 84% and F p 14%) | 0.0005, 0.0019, 0.0000 | 0.0005 | 0.0018 | 0.0000 | weak |
| 3.525 | 1 | V1 (V d 62% and F p 37%) | C5 (V d 84% and F p 15%) | 0.0000, 0.0004, 0.0015 | 0.0000 | 0.0004 | 0.0014 | weak |
| 3.535 | 1 | V2 (V d 61% and F p 38%) | C2 (V d 85% and F p 14%) | 0.0000, 0.0012, 0.0001 | 0.0000 | 0.0011 | 0.0001 | weak |
| 3.569 | 1 | V1 (V d 62% and F p 37%) | C6 (V d 84% and F p 15%) | 0.0005, 0.0000, 0.0000 | 0.0005 | 0.0000 | 0.0000 | forbidden |
| 3.580 | 1 | V1 (V d 62% and F p 37%) | C7 (V d 85% and F p 14%) | 0.0001, 0.0002, 0.0001 | 0.0001 | 0.0002 | 0.0001 | forbidden |
| 3.644 | 1 | V2 (V d 61% and F p 38%) | C3 (V d 85% and F p 14%) | 0.0001, 0.0000, 0.0006 | 0.0001 | 0.0000 | 0.0006 | forbidden |
| 3.657 | 1 | V3 (V d 59% and F p 40%) | C1 (V d 84% and F p 15%) | 0.0001, 0.0003, 0.0002 | 0.0001 | 0.0003 | 0.0002 | forbidden |
| 3.660 | 1 | V2 (V d 61% and F p 38%) | C4 (V d 84% and F p 14%) | 0.0006, 0.0001, 0.0001 | 0.0006 | 0.0001 | 0.0001 | forbidden |

The lowest transition, at (0.5, 0, 0), goes from V d 61% and F p 38% to V d 84% and F p 14%. It is weak, with f = 0.002 along y. None of the transitions listed is allowed.

#### The spectrum

These are rows of VASP's imaginary part, every 0.1 eV and then every 0.5, on the 4×3×2 mesh, from just under the gap, before any shift.

```
  frequency dependent IMAGINARY DIELECTRIC FUNCTION (independent particle, no local field effects) density-density
     E(ev)      X         Y         Z
    3.000000    0.000002    0.000004    0.000000
    3.100000    0.000203    0.000449    0.000022
    3.200000    0.003472    0.006899    0.000455
    3.300000    0.009697    0.016722    0.002666
    3.400000    0.009442    0.013762    0.007422
    3.500000    0.015576    0.024342    0.013453
    3.600000    0.041193    0.033401    0.032672
    3.700000    0.109135    0.069237    0.092651
    3.800000    0.107472    0.088684    0.103862
    3.900000    0.062253    0.078764    0.117342
    4.000000    0.046483    0.059474    0.108927
    4.100000    0.018664    0.024343    0.037618
    4.200000    0.002512    0.003364    0.004406
    4.300000    0.000142    0.000135    0.000207
    4.400000    0.000495    0.000509    0.001184
    4.500000    0.005313    0.004501    0.011303
    4.600000    0.033058    0.017783    0.053324
    4.700000    0.140788    0.065452    0.187226
    4.800000    0.385987    0.174099    0.346666
    4.900000    0.642656    0.317397    0.421235
    5.000000    0.966187    0.490567    0.537381
    5.100000    1.220077    0.641384    0.758533
    5.200000    1.384320    0.953012    1.144028
    5.300000    1.605575    1.330193    1.444263
    5.400000    1.808528    1.649155    1.709189
    5.500000    1.918595    1.988451    1.913681
    5.600000    1.918228    2.091395    1.847795
    5.700000    1.813751    1.859004    1.702780
    5.800000    1.726849    1.565651    1.635304
    5.900000    1.727405    1.333903    1.681269
    6.000000    1.701361    1.324233    1.776878
    6.100000    1.792476    1.525644    2.112783
    6.200000    1.917020    1.815457    2.456361
    6.300000    1.863559    2.050419    2.449692
    6.400000    1.690511    2.090116    2.152796
    6.500000    1.516436    1.864216    1.852112
    6.600000    1.202558    1.509841    1.777053
    6.700000    1.002583    1.282809    1.835691
    6.800000    0.957888    1.198938    1.748281
    6.900000    1.039953    1.311848    1.734296
    7.000000    1.127153    1.528836    1.836649
    7.100000    1.184250    1.653911    1.866182
    7.200000    1.282698    1.623752    1.840981
    7.300000    1.481304    1.705057    1.816018
    7.400000    1.603819    1.787165    1.870936
    7.500000    1.806083    1.926203    1.889374
    7.600000    1.909823    2.087707    1.811156
    7.700000    1.931592    2.265249    1.827952
    7.800000    1.940083    2.203211    1.889214
    7.900000    1.836607    2.154907    1.831267
    8.000000    1.818726    2.170838    1.791614
    8.100000    1.761303    2.021391    1.984880
    8.200000    1.798411    1.946506    2.225017
    8.300000    1.929379    2.030888    2.417959
    8.400000    2.190833    2.326490    2.685881
    8.500000    2.412768    2.579178    2.900659
    8.600000    2.564136    2.583243    2.835480
    8.700000    2.601567    2.435892    2.692158
    8.800000    2.670308    2.317267    2.595315
    8.900000    2.618028    2.220678    2.534658
    9.000000    2.400874    2.121706    2.568434
    9.100000    2.189833    2.055603    2.585283
    9.200000    2.033300    2.019710    2.478933
    9.300000    1.888270    1.987758    2.172506
    9.400000    1.916042    1.800455    1.917931
    9.500000    1.990508    1.629445    1.763657
    9.600000    2.038256    1.574603    1.714683
    9.700000    1.906315    1.526285    1.805020
    9.800000    1.808505    1.390350    1.746138
    9.900000    1.665372    1.329880    1.578194
   10.000000    1.421056    1.457423    1.542502
   10.100000    1.253755    1.497878    1.510578
   10.200000    1.086866    1.368705    1.296135
   10.300000    1.104389    1.339992    1.114022
   10.400000    1.114417    1.179445    1.019627
   10.500000    1.012001    0.960616    0.971896
   10.600000    0.855480    0.817662    0.873289
   10.700000    0.764955    0.796607    0.766337
   10.800000    0.719068    0.737274    0.707174
   10.900000    0.670994    0.621253    0.739621
   11.000000    0.657375    0.620900    0.741282
   11.100000    0.686693    0.627982    0.708732
   11.200000    0.740352    0.635400    0.665427
   11.300000    0.798569    0.644087    0.669267
   11.400000    0.795393    0.660015    0.689699
   11.500000    0.798065    0.706353    0.697467
   11.600000    0.844943    0.810440    0.743259
   11.700000    0.880486    0.914670    0.783312
   11.800000    0.877739    1.006624    0.828403
   11.900000    0.897893    1.101296    0.888170
   12.000000    0.897873    1.115672    0.910084
   12.100000    0.936059    1.053021    0.976560
   12.200000    0.936255    1.044507    1.059429
   12.300000    0.966365    1.101884    1.067665
   12.400000    1.003435    1.148398    1.110772
   12.500000    1.034070    1.165326    1.159854
   12.600000    1.086506    1.170221    1.192720
   12.700000    1.091581    1.136736    1.167385
   12.800000    1.055830    1.121372    1.127037
   12.900000    0.979243    1.077254    1.113080
   13.000000    0.932944    1.039173    1.105003
   13.100000    0.907073    1.036854    1.053106
   13.200000    0.907494    1.063825    1.052726
   13.500000    0.886167    1.034833    1.097441
   14.000000    0.858716    0.928574    0.932528
   14.500000    0.860871    0.868101    0.884121
   15.000000    0.827368    0.787764    0.755783
   15.500000    0.714159    0.746224    0.699957
   16.000000    0.705563    0.646025    0.614186
   16.500000    0.615959    0.612675    0.618771
   17.000000    0.612998    0.642263    0.705370
   17.500000    0.669826    0.688259    0.714532
   18.000000    0.699850    0.734230    0.731873
   18.500000    0.743731    0.732450    0.727684
   19.000000    0.809374    0.817229    0.777022
   19.500000    0.855732    0.833048    0.781450
   20.000000    0.845811    0.849250    0.857783
   20.500000    0.872824    0.939246    0.878798
   21.000000    0.808110    0.857347    0.847775
   21.500000    0.842527    0.899157    0.860436
   22.000000    0.968003    0.961592    0.871423
   22.500000    1.034304    1.005779    0.943490
   23.000000    1.341309    1.189720    1.061021
   23.500000    2.588184    2.257112    1.886545
   24.000000    1.932913    2.097944    2.002431
   24.500000    1.959754    1.815697    2.195863
```

Every transition under 30 eV was moved up by the 0.000 eV that brings the gap to HSE06's, with its dipole kept, and ε₁ was found again. That takes the mean static permittivity from 2.53 to 2.54, with principal values from 2.49 to 2.59.

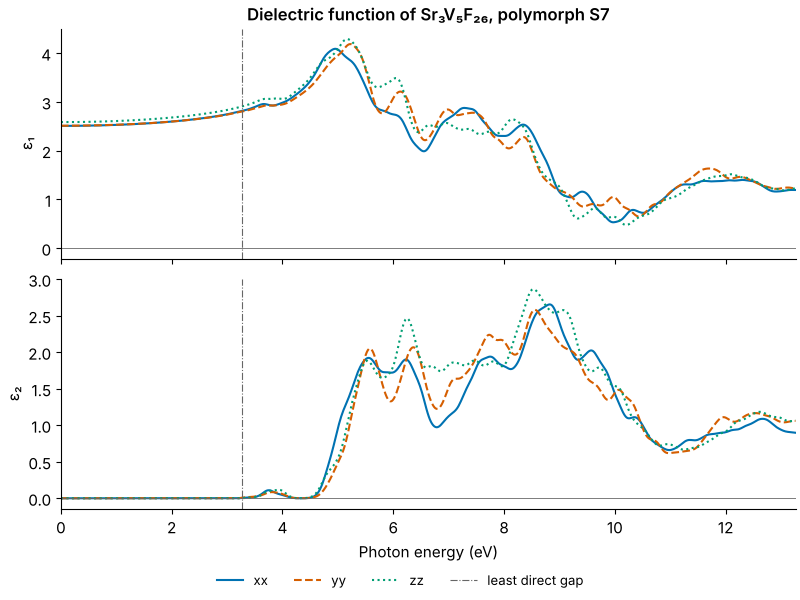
The real (top) and imaginary (bottom) diagonal parts of the dielectric tensor from independent transitions in r²SCAN+rVV10+U, moved up by 0.00 eV to HSE06's gap, smoothed by 0.05 eV.

The table gives the tensor that results, in the axes above, each value as a mean over 0.02 eV. The complex index is n + ik = √ε, the absorption coefficient is α = 4πk/λ, and the reflectance face on is |(√ε − 1)/(√ε + 1)|². In the table n, k and α are those of the mean of the tensor's diagonal, and R is the mean over its three principal polarisations.

| Energy (eV) | ε₁ xx | ε₁ yy | ε₁ zz | ε₁ xy | ε₁ xz | ε₁ yz | ε₂ xx | ε₂ yy | ε₂ zz | ε₂ xy | ε₂ xz | ε₂ yz | n | k | α (1/µm) | R (%) |
| --- | --- | --- | --- | --- | --- | --- | --- | --- | --- | --- | --- | --- | --- | --- | --- | --- |
| 0.0 | 2.51 | 2.51 | 2.59 | -0.02 | -0.01 | -0.02 | 0.00 | 0.00 | 0.00 | 0.00 | 0.00 | 0.00 | 1.592 | 0.000 | 0.00 | 5.2 |
| 0.5 | 2.51 | 2.52 | 2.59 | -0.02 | -0.01 | -0.02 | 0.00 | 0.00 | 0.00 | 0.00 | 0.00 | 0.00 | 1.594 | 0.000 | 0.00 | 5.2 |
| 1.0 | 2.53 | 2.53 | 2.61 | -0.02 | -0.01 | -0.02 | 0.00 | 0.00 | 0.00 | 0.00 | 0.00 | 0.00 | 1.599 | 0.000 | 0.00 | 5.3 |
| 1.5 | 2.56 | 2.56 | 2.64 | -0.02 | -0.01 | -0.03 | 0.00 | 0.00 | 0.00 | 0.00 | 0.00 | 0.00 | 1.607 | 0.000 | 0.00 | 5.4 |
| 2.0 | 2.60 | 2.60 | 2.68 | -0.02 | -0.01 | -0.03 | 0.00 | 0.00 | 0.00 | 0.00 | 0.00 | 0.00 | 1.620 | 0.000 | 0.00 | 5.6 |
| 2.3 | 2.63 | 2.63 | 2.71 | -0.02 | -0.01 | -0.03 | 0.00 | 0.00 | 0.00 | 0.00 | 0.00 | 0.00 | 1.630 | 0.000 | 0.00 | 5.7 |
| 2.4 | 2.64 | 2.64 | 2.73 | -0.02 | -0.01 | -0.03 | 0.00 | 0.00 | 0.00 | 0.00 | 0.00 | 0.00 | 1.634 | 0.000 | 0.00 | 5.8 |
| 2.5 | 2.66 | 2.65 | 2.74 | -0.02 | -0.01 | -0.03 | 0.00 | 0.00 | 0.00 | 0.00 | 0.00 | 0.00 | 1.638 | 0.000 | 0.00 | 5.9 |
| 2.6 | 2.67 | 2.67 | 2.76 | -0.02 | -0.01 | -0.03 | 0.00 | 0.00 | 0.00 | 0.00 | 0.00 | 0.00 | 1.643 | 0.000 | 0.00 | 5.9 |
| 2.7 | 2.69 | 2.68 | 2.77 | -0.02 | -0.01 | -0.03 | 0.00 | 0.00 | 0.00 | 0.00 | 0.00 | 0.00 | 1.648 | 0.000 | 0.00 | 6.0 |
| 2.8 | 2.71 | 2.70 | 2.79 | -0.02 | -0.01 | -0.03 | 0.00 | 0.00 | 0.00 | 0.00 | 0.00 | 0.00 | 1.653 | 0.000 | 0.00 | 6.1 |
| 2.9 | 2.72 | 2.72 | 2.81 | -0.02 | -0.01 | -0.03 | 0.00 | 0.00 | 0.00 | 0.00 | 0.00 | 0.00 | 1.659 | 0.000 | 0.00 | 6.1 |
| 3.0 | 2.75 | 2.74 | 2.83 | -0.02 | -0.01 | -0.03 | 0.00 | 0.00 | 0.00 | 0.00 | 0.00 | 0.00 | 1.665 | 0.000 | 0.00 | 6.2 |
| 3.1 | 2.77 | 2.76 | 2.86 | -0.02 | -0.01 | -0.03 | 0.00 | 0.00 | 0.00 | 0.00 | 0.00 | 0.00 | 1.672 | 0.000 | 0.00 | 6.3 |
| 3.2 | 2.80 | 2.79 | 2.89 | -0.01 | -0.01 | -0.03 | 0.00 | 0.00 | 0.00 | 0.00 | 0.00 | 0.00 | 1.681 | 0.000 | 0.00 | 6.4 |
| 3.3 | 2.82 | 2.81 | 2.92 | -0.02 | -0.01 | -0.03 | 0.01 | 0.02 | 0.00 | 0.01 | 0.00 | 0.00 | 1.688 | 0.003 | 0.09 | 6.5 |
| 3.4 | 2.85 | 2.83 | 2.95 | -0.02 | -0.01 | -0.02 | 0.01 | 0.01 | 0.01 | 0.01 | 0.00 | 0.00 | 1.697 | 0.003 | 0.10 | 6.7 |
| 3.5 | 2.89 | 2.87 | 2.99 | -0.02 | -0.01 | -0.02 | 0.02 | 0.02 | 0.01 | 0.01 | 0.00 | 0.00 | 1.708 | 0.005 | 0.19 | 6.8 |
| 3.6 | 2.95 | 2.90 | 3.04 | -0.01 | -0.01 | -0.02 | 0.04 | 0.03 | 0.03 | 0.01 | 0.01 | 0.01 | 1.722 | 0.010 | 0.38 | 7.0 |
| 3.7 | 2.96 | 2.93 | 3.07 | -0.01 | -0.02 | -0.03 | 0.11 | 0.07 | 0.09 | 0.04 | 0.02 | 0.04 | 1.729 | 0.026 | 0.98 | 7.1 |
| 3.8 | 2.92 | 2.92 | 3.06 | -0.05 | -0.04 | -0.06 | 0.11 | 0.09 | 0.10 | 0.06 | 0.01 | 0.02 | 1.722 | 0.029 | 1.11 | 7.1 |
| 3.9 | 2.94 | 2.93 | 3.08 | -0.07 | -0.04 | -0.06 | 0.06 | 0.08 | 0.12 | 0.04 | -0.01 | 0.00 | 1.727 | 0.025 | 0.99 | 7.1 |
| 4.0 | 2.98 | 2.94 | 3.05 | -0.08 | -0.03 | -0.05 | 0.05 | 0.06 | 0.11 | 0.02 | -0.01 | -0.01 | 1.730 | 0.021 | 0.84 | 7.2 |
| 4.1 | 3.03 | 2.98 | 3.09 | -0.07 | -0.03 | -0.04 | 0.02 | 0.02 | 0.04 | 0.00 | 0.00 | 0.00 | 1.742 | 0.008 | 0.32 | 7.3 |
| 4.2 | 3.11 | 3.05 | 3.18 | -0.07 | -0.03 | -0.04 | 0.00 | 0.00 | 0.00 | 0.00 | 0.00 | 0.00 | 1.765 | 0.001 | 0.04 | 7.6 |
| 4.3 | 3.20 | 3.13 | 3.27 | -0.07 | -0.04 | -0.04 | 0.00 | 0.00 | 0.00 | 0.00 | 0.00 | 0.00 | 1.788 | 0.000 | 0.00 | 8.0 |
| 4.4 | 3.29 | 3.21 | 3.37 | -0.07 | -0.05 | -0.03 | 0.00 | 0.00 | 0.00 | 0.00 | 0.00 | 0.00 | 1.814 | 0.000 | 0.01 | 8.4 |
| 4.5 | 3.42 | 3.30 | 3.49 | -0.08 | -0.06 | -0.03 | 0.01 | 0.00 | 0.01 | 0.00 | 0.00 | 0.00 | 1.845 | 0.002 | 0.09 | 8.8 |
| 4.6 | 3.59 | 3.42 | 3.65 | -0.09 | -0.09 | -0.02 | 0.03 | 0.02 | 0.05 | 0.01 | -0.01 | 0.01 | 1.886 | 0.009 | 0.43 | 9.4 |
| 4.7 | 3.82 | 3.58 | 3.82 | -0.12 | -0.13 | -0.01 | 0.14 | 0.07 | 0.19 | 0.00 | -0.06 | 0.03 | 1.933 | 0.034 | 1.62 | 10.1 |
| 4.8 | 3.99 | 3.73 | 3.87 | -0.11 | -0.06 | -0.04 | 0.39 | 0.17 | 0.35 | -0.04 | -0.16 | 0.06 | 1.967 | 0.077 | 3.75 | 10.7 |
| 4.9 | 4.08 | 3.86 | 3.94 | -0.08 | 0.05 | -0.06 | 0.64 | 0.32 | 0.42 | 0.01 | -0.09 | 0.05 | 1.993 | 0.116 | 5.74 | 11.2 |
| 5.0 | 4.09 | 3.95 | 4.08 | -0.16 | 0.00 | -0.04 | 0.97 | 0.49 | 0.54 | 0.05 | 0.00 | 0.06 | 2.017 | 0.165 | 8.37 | 11.6 |
| 5.1 | 3.96 | 4.06 | 4.27 | -0.30 | -0.12 | -0.07 | 1.22 | 0.64 | 0.76 | 0.00 | -0.04 | 0.13 | 2.035 | 0.214 | 11.07 | 12.1 |
| 5.2 | 3.88 | 4.21 | 4.30 | -0.36 | -0.08 | -0.16 | 1.38 | 0.95 | 1.14 | -0.23 | -0.22 | 0.16 | 2.051 | 0.282 | 14.86 | 12.6 |
| 5.3 | 3.78 | 4.15 | 4.19 | -0.17 | 0.11 | -0.30 | 1.61 | 1.33 | 1.44 | -0.39 | -0.21 | 0.10 | 2.041 | 0.358 | 19.22 | 13.0 |
| 5.4 | 3.56 | 4.01 | 4.01 | -0.04 | 0.13 | -0.34 | 1.81 | 1.65 | 1.72 | -0.36 | -0.08 | -0.05 | 2.011 | 0.429 | 23.49 | 13.1 |
| 5.5 | 3.32 | 3.70 | 3.70 | 0.04 | 0.11 | -0.29 | 1.92 | 1.99 | 1.91 | -0.40 | -0.06 | -0.18 | 1.954 | 0.495 | 27.61 | 12.9 |
| 5.6 | 3.04 | 3.21 | 3.39 | 0.28 | 0.11 | -0.18 | 1.92 | 2.09 | 1.85 | -0.35 | -0.02 | -0.25 | 1.868 | 0.523 | 29.68 | 12.2 |
| 5.7 | 2.86 | 2.84 | 3.28 | 0.33 | 0.09 | -0.07 | 1.81 | 1.86 | 1.70 | -0.04 | 0.02 | -0.25 | 1.801 | 0.497 | 28.70 | 11.0 |
| 5.8 | 2.83 | 2.74 | 3.33 | 0.15 | 0.02 | 0.01 | 1.72 | 1.56 | 1.63 | 0.06 | 0.04 | -0.17 | 1.782 | 0.459 | 26.99 | 10.4 |
| 5.9 | 2.78 | 2.85 | 3.38 | 0.02 | -0.01 | 0.01 | 1.73 | 1.33 | 1.68 | 0.06 | -0.03 | -0.11 | 1.789 | 0.442 | 26.44 | 10.3 |
| 6.0 | 2.74 | 3.09 | 3.48 | -0.06 | 0.05 | 0.02 | 1.71 | 1.33 | 1.78 | -0.06 | -0.08 | -0.04 | 1.816 | 0.442 | 26.87 | 10.6 |
| 6.1 | 2.72 | 3.23 | 3.50 | 0.05 | 0.08 | -0.11 | 1.79 | 1.53 | 2.12 | -0.12 | -0.02 | 0.03 | 1.841 | 0.492 | 30.44 | 11.5 |
| 6.2 | 2.56 | 3.19 | 3.18 | 0.03 | 0.06 | -0.24 | 1.92 | 1.82 | 2.46 | -0.02 | -0.04 | -0.09 | 1.816 | 0.569 | 35.75 | 12.0 |
| 6.3 | 2.27 | 2.94 | 2.65 | -0.07 | 0.12 | -0.20 | 1.87 | 2.05 | 2.45 | -0.12 | -0.03 | -0.25 | 1.731 | 0.613 | 39.17 | 11.6 |
| 6.4 | 2.12 | 2.57 | 2.38 | 0.06 | 0.12 | -0.06 | 1.69 | 2.08 | 2.15 | -0.22 | 0.03 | -0.32 | 1.648 | 0.599 | 38.83 | 10.5 |
| 6.5 | 2.00 | 2.25 | 2.38 | 0.17 | 0.09 | 0.04 | 1.52 | 1.87 | 1.85 | -0.16 | 0.07 | -0.28 | 1.585 | 0.550 | 36.24 | 9.3 |
| 6.6 | 1.98 | 2.20 | 2.53 | 0.18 | 0.06 | 0.05 | 1.20 | 1.51 | 1.77 | -0.07 | 0.07 | -0.24 | 1.570 | 0.476 | 31.86 | 8.1 |
| 6.7 | 2.19 | 2.35 | 2.51 | 0.16 | 0.03 | 0.11 | 1.00 | 1.28 | 1.83 | -0.03 | 0.09 | -0.27 | 1.593 | 0.430 | 29.23 | 7.8 |
| 6.8 | 2.42 | 2.59 | 2.48 | 0.19 | -0.01 | 0.21 | 0.96 | 1.20 | 1.75 | -0.03 | 0.06 | -0.20 | 1.630 | 0.400 | 27.53 | 8.0 |
| 6.9 | 2.59 | 2.80 | 2.57 | 0.24 | 0.00 | 0.20 | 1.04 | 1.31 | 1.73 | 0.12 | 0.04 | -0.08 | 1.678 | 0.406 | 28.40 | 8.6 |
| 7.0 | 2.67 | 2.87 | 2.57 | 0.05 | 0.00 | 0.15 | 1.13 | 1.53 | 1.84 | 0.29 | 0.02 | -0.07 | 1.701 | 0.441 | 31.28 | 9.3 |
| 7.1 | 2.73 | 2.74 | 2.48 | -0.20 | 0.05 | 0.16 | 1.18 | 1.65 | 1.86 | 0.17 | 0.03 | -0.06 | 1.693 | 0.463 | 33.29 | 9.5 |
| 7.2 | 2.86 | 2.73 | 2.43 | -0.23 | 0.03 | 0.20 | 1.28 | 1.63 | 1.84 | -0.06 | 0.12 | -0.04 | 1.699 | 0.466 | 34.02 | 9.5 |
| 7.3 | 2.88 | 2.76 | 2.44 | -0.10 | -0.10 | 0.19 | 1.48 | 1.70 | 1.81 | -0.19 | 0.14 | 0.10 | 1.712 | 0.486 | 35.93 | 9.8 |
| 7.4 | 2.86 | 2.78 | 2.45 | 0.01 | -0.19 | 0.06 | 1.61 | 1.78 | 1.87 | -0.16 | 0.01 | 0.15 | 1.719 | 0.510 | 38.24 | 10.2 |
| 7.5 | 2.81 | 2.78 | 2.35 | 0.03 | -0.10 | -0.06 | 1.81 | 1.93 | 1.90 | -0.16 | -0.16 | 0.08 | 1.717 | 0.548 | 41.64 | 10.6 |
| 7.6 | 2.62 | 2.70 | 2.33 | 0.08 | 0.07 | -0.05 | 1.91 | 2.09 | 1.81 | -0.16 | -0.14 | -0.03 | 1.696 | 0.571 | 43.97 | 10.7 |
| 7.7 | 2.52 | 2.52 | 2.40 | 0.13 | 0.12 | 0.01 | 1.93 | 2.26 | 1.83 | -0.12 | -0.02 | -0.08 | 1.683 | 0.596 | 46.52 | 10.9 |
| 7.8 | 2.36 | 2.27 | 2.37 | 0.12 | 0.07 | 0.09 | 1.94 | 2.20 | 1.89 | -0.08 | 0.05 | -0.02 | 1.646 | 0.611 | 48.31 | 10.8 |
| 7.9 | 2.30 | 2.25 | 2.34 | 0.13 | 0.03 | 0.06 | 1.84 | 2.16 | 1.83 | -0.08 | 0.04 | 0.04 | 1.627 | 0.597 | 47.77 | 10.4 |
| 8.0 | 2.30 | 2.09 | 2.49 | 0.10 | 0.03 | 0.03 | 1.82 | 2.17 | 1.79 | -0.04 | 0.06 | 0.07 | 1.626 | 0.593 | 48.05 | 10.3 |
| 8.1 | 2.32 | 2.03 | 2.65 | 0.06 | 0.00 | -0.04 | 1.76 | 2.02 | 1.97 | -0.13 | 0.07 | 0.06 | 1.635 | 0.586 | 48.07 | 10.3 |
| 8.2 | 2.44 | 2.12 | 2.64 | 0.22 | -0.06 | -0.06 | 1.80 | 1.95 | 2.23 | -0.21 | 0.09 | 0.03 | 1.661 | 0.599 | 49.81 | 10.8 |
| 8.3 | 2.53 | 2.27 | 2.56 | 0.38 | -0.13 | -0.10 | 1.93 | 2.03 | 2.44 | -0.09 | -0.01 | -0.01 | 1.689 | 0.632 | 53.18 | 11.6 |
| 8.4 | 2.53 | 2.29 | 2.42 | 0.42 | -0.04 | -0.08 | 2.19 | 2.33 | 2.68 | 0.11 | -0.09 | -0.09 | 1.705 | 0.704 | 59.91 | 12.8 |
| 8.5 | 2.39 | 2.02 | 2.07 | 0.32 | 0.00 | -0.01 | 2.41 | 2.58 | 2.89 | 0.34 | -0.02 | -0.11 | 1.667 | 0.788 | 67.85 | 13.8 |
| 8.6 | 2.15 | 1.67 | 1.74 | 0.02 | -0.07 | 0.03 | 2.56 | 2.58 | 2.83 | 0.42 | -0.08 | -0.12 | 1.596 | 0.833 | 72.62 | 14.1 |
| 8.7 | 1.92 | 1.45 | 1.52 | -0.19 | 0.10 | 0.13 | 2.60 | 2.44 | 2.70 | 0.22 | -0.14 | -0.08 | 1.530 | 0.844 | 74.40 | 14.1 |
| 8.8 | 1.70 | 1.35 | 1.42 | -0.16 | 0.16 | 0.10 | 2.66 | 2.32 | 2.59 | 0.01 | 0.04 | 0.08 | 1.487 | 0.849 | 75.68 | 13.9 |
| 8.9 | 1.37 | 1.24 | 1.35 | -0.02 | 0.05 | -0.04 | 2.63 | 2.23 | 2.52 | -0.09 | 0.11 | 0.08 | 1.434 | 0.858 | 77.40 | 13.9 |
| 9.0 | 1.13 | 1.18 | 1.28 | 0.12 | -0.02 | -0.06 | 2.40 | 2.12 | 2.57 | -0.03 | 0.07 | -0.02 | 1.386 | 0.852 | 77.70 | 13.6 |
| 9.1 | 1.07 | 1.15 | 1.06 | 0.13 | 0.01 | 0.00 | 2.19 | 2.06 | 2.58 | 0.10 | 0.04 | -0.02 | 1.344 | 0.846 | 78.04 | 13.4 |
| 9.2 | 1.03 | 1.08 | 0.78 | 0.04 | -0.04 | -0.03 | 2.04 | 2.02 | 2.49 | 0.14 | 0.10 | 0.00 | 1.294 | 0.844 | 78.71 | 13.4 |
| 9.3 | 1.09 | 0.95 | 0.59 | -0.02 | -0.08 | -0.03 | 1.88 | 1.98 | 2.17 | 0.08 | 0.03 | -0.01 | 1.239 | 0.811 | 76.43 | 12.7 |
| 9.4 | 1.18 | 0.84 | 0.63 | 0.02 | -0.09 | -0.08 | 1.91 | 1.80 | 1.91 | 0.05 | 0.03 | -0.01 | 1.216 | 0.771 | 73.48 | 11.9 |
| 9.5 | 1.13 | 0.87 | 0.71 | 0.04 | -0.15 | -0.10 | 1.99 | 1.63 | 1.77 | 0.08 | -0.06 | -0.08 | 1.208 | 0.745 | 71.73 | 11.2 |
| 9.6 | 0.94 | 0.92 | 0.83 | 0.03 | -0.03 | -0.09 | 2.05 | 1.58 | 1.72 | 0.11 | -0.15 | -0.14 | 1.202 | 0.741 | 72.13 | 10.9 |
| 9.7 | 0.77 | 0.88 | 0.80 | -0.03 | 0.04 | -0.02 | 1.91 | 1.53 | 1.81 | 0.16 | -0.05 | -0.19 | 1.172 | 0.747 | 73.41 | 11.1 |
| 9.8 | 0.69 | 0.88 | 0.64 | -0.12 | -0.04 | 0.03 | 1.80 | 1.39 | 1.74 | 0.10 | -0.05 | -0.17 | 1.127 | 0.730 | 72.48 | 10.9 |
| 9.9 | 0.54 | 1.02 | 0.62 | -0.10 | 0.02 | 0.08 | 1.66 | 1.32 | 1.57 | -0.01 | -0.12 | -0.19 | 1.098 | 0.691 | 69.35 | 10.2 |
| 10.0 | 0.53 | 1.07 | 0.66 | -0.02 | 0.09 | 0.17 | 1.42 | 1.45 | 1.54 | 0.01 | -0.07 | -0.16 | 1.097 | 0.670 | 67.93 | 9.8 |
| 10.1 | 0.56 | 0.90 | 0.55 | -0.06 | 0.08 | 0.21 | 1.26 | 1.50 | 1.51 | 0.05 | -0.01 | -0.09 | 1.058 | 0.673 | 68.85 | 10.0 |
| 10.2 | 0.68 | 0.82 | 0.45 | -0.09 | 0.05 | 0.22 | 1.09 | 1.37 | 1.30 | -0.01 | 0.01 | 0.01 | 1.016 | 0.618 | 63.90 | 9.0 |
| 10.3 | 0.80 | 0.76 | 0.53 | -0.03 | 0.03 | 0.17 | 1.10 | 1.34 | 1.11 | -0.08 | 0.00 | 0.06 | 1.017 | 0.583 | 60.86 | 8.0 |
| 10.4 | 0.76 | 0.64 | 0.62 | 0.03 | 0.06 | 0.14 | 1.11 | 1.18 | 1.02 | -0.02 | 0.00 | 0.12 | 0.991 | 0.556 | 58.66 | 7.4 |
| 10.5 | 0.72 | 0.66 | 0.67 | -0.02 | 0.02 | 0.02 | 1.01 | 0.95 | 0.97 | 0.01 | 0.04 | 0.14 | 0.968 | 0.504 | 53.68 | 6.2 |
| 10.6 | 0.75 | 0.80 | 0.69 | 0.00 | -0.01 | -0.04 | 0.86 | 0.81 | 0.87 | -0.04 | 0.00 | 0.04 | 0.969 | 0.437 | 46.91 | 4.7 |
| 10.7 | 0.86 | 0.91 | 0.78 | 0.04 | 0.03 | 0.01 | 0.77 | 0.80 | 0.77 | -0.03 | -0.03 | 0.00 | 1.001 | 0.389 | 42.17 | 3.7 |
| 10.8 | 0.94 | 0.91 | 0.91 | 0.05 | 0.05 | 0.04 | 0.72 | 0.74 | 0.71 | 0.01 | 0.01 | 0.01 | 1.022 | 0.355 | 38.81 | 3.0 |
| 10.9 | 1.03 | 1.02 | 1.00 | 0.04 | 0.02 | 0.05 | 0.67 | 0.62 | 0.74 | 0.05 | 0.00 | 0.02 | 1.059 | 0.320 | 35.33 | 2.5 |
| 11.0 | 1.14 | 1.16 | 1.02 | -0.01 | 0.04 | 0.02 | 0.65 | 0.62 | 0.74 | 0.06 | 0.01 | 0.06 | 1.096 | 0.306 | 34.15 | 2.3 |
| 11.1 | 1.24 | 1.23 | 1.06 | -0.03 | 0.02 | 0.01 | 0.69 | 0.63 | 0.71 | 0.03 | 0.02 | 0.02 | 1.126 | 0.299 | 33.68 | 2.3 |
| 11.2 | 1.30 | 1.31 | 1.13 | -0.03 | 0.02 | 0.03 | 0.74 | 0.64 | 0.67 | -0.01 | 0.00 | 0.03 | 1.155 | 0.295 | 33.45 | 2.4 |
| 11.3 | 1.31 | 1.38 | 1.22 | 0.00 | 0.04 | 0.01 | 0.80 | 0.65 | 0.67 | -0.03 | 0.00 | 0.03 | 1.180 | 0.299 | 34.24 | 2.5 |
| 11.4 | 1.30 | 1.46 | 1.27 | 0.03 | 0.04 | 0.02 | 0.80 | 0.66 | 0.69 | 0.00 | 0.04 | 0.04 | 1.197 | 0.299 | 34.53 | 2.6 |
| 11.5 | 1.35 | 1.56 | 1.34 | 0.02 | 0.00 | 0.01 | 0.79 | 0.71 | 0.70 | 0.02 | 0.05 | 0.06 | 1.227 | 0.298 | 34.77 | 2.8 |
| 11.6 | 1.39 | 1.62 | 1.40 | 0.02 | -0.01 | -0.01 | 0.84 | 0.81 | 0.74 | 0.02 | 0.00 | 0.04 | 1.253 | 0.319 | 37.46 | 3.2 |
| 11.7 | 1.37 | 1.64 | 1.44 | 0.02 | 0.03 | 0.01 | 0.88 | 0.91 | 0.78 | 0.03 | -0.01 | 0.06 | 1.263 | 0.340 | 40.27 | 3.6 |
| 11.8 | 1.37 | 1.62 | 1.47 | -0.01 | 0.05 | -0.02 | 0.88 | 1.01 | 0.83 | 0.06 | 0.03 | 0.08 | 1.272 | 0.356 | 42.58 | 3.8 |
| 11.9 | 1.37 | 1.56 | 1.48 | -0.04 | 0.02 | -0.05 | 0.90 | 1.10 | 0.89 | 0.03 | 0.05 | 0.08 | 1.271 | 0.379 | 45.76 | 4.1 |
| 12.0 | 1.39 | 1.45 | 1.49 | -0.04 | -0.01 | -0.09 | 0.90 | 1.11 | 0.91 | -0.01 | 0.04 | 0.09 | 1.261 | 0.386 | 46.96 | 4.2 |
| 12.1 | 1.39 | 1.42 | 1.53 | -0.01 | -0.03 | -0.13 | 0.94 | 1.05 | 0.98 | -0.03 | 0.03 | 0.05 | 1.264 | 0.391 | 47.93 | 4.3 |
| 12.2 | 1.38 | 1.46 | 1.48 | 0.03 | -0.04 | -0.15 | 0.94 | 1.05 | 1.06 | -0.01 | 0.00 | 0.02 | 1.266 | 0.400 | 49.52 | 4.4 |
| 12.3 | 1.41 | 1.47 | 1.45 | 0.02 | -0.03 | -0.17 | 0.97 | 1.10 | 1.07 | 0.02 | -0.04 | -0.04 | 1.269 | 0.412 | 51.38 | 4.6 |
| 12.4 | 1.39 | 1.42 | 1.45 | -0.01 | 0.02 | -0.15 | 1.00 | 1.15 | 1.11 | 0.03 | -0.05 | -0.10 | 1.266 | 0.430 | 54.09 | 4.8 |
| 12.5 | 1.38 | 1.37 | 1.40 | -0.02 | 0.03 | -0.11 | 1.03 | 1.16 | 1.16 | 0.01 | -0.02 | -0.13 | 1.257 | 0.445 | 56.42 | 5.0 |
| 12.6 | 1.33 | 1.31 | 1.33 | -0.02 | 0.04 | -0.08 | 1.09 | 1.17 | 1.19 | 0.01 | -0.03 | -0.16 | 1.240 | 0.463 | 59.10 | 5.2 |
| 12.7 | 1.25 | 1.27 | 1.25 | -0.03 | 0.09 | -0.02 | 1.09 | 1.14 | 1.17 | -0.03 | 0.00 | -0.20 | 1.215 | 0.466 | 59.94 | 5.1 |
| 12.8 | 1.18 | 1.24 | 1.23 | 0.01 | 0.07 | 0.07 | 1.05 | 1.12 | 1.12 | -0.05 | 0.06 | -0.17 | 1.195 | 0.460 | 59.73 | 5.0 |
| 12.9 | 1.16 | 1.21 | 1.23 | 0.04 | 0.03 | 0.09 | 0.98 | 1.08 | 1.11 | -0.03 | 0.06 | -0.10 | 1.182 | 0.446 | 58.35 | 4.7 |
| 13.0 | 1.17 | 1.23 | 1.19 | 0.04 | 0.02 | 0.09 | 0.94 | 1.04 | 1.11 | 0.00 | 0.06 | -0.05 | 1.177 | 0.437 | 57.59 | 4.6 |
| 13.1 | 1.19 | 1.25 | 1.19 | 0.03 | 0.00 | 0.06 | 0.91 | 1.04 | 1.06 | 0.01 | 0.06 | -0.02 | 1.178 | 0.425 | 56.43 | 4.3 |
| 13.2 | 1.20 | 1.23 | 1.22 | 0.04 | 0.00 | 0.04 | 0.91 | 1.06 | 1.05 | 0.02 | 0.05 | -0.03 | 1.182 | 0.426 | 57.01 | 4.4 |
| 13.5 | 1.22 | 1.22 | 1.06 | 0.00 | -0.02 | 0.03 | 0.89 | 1.03 | 1.10 | 0.05 | 0.02 | -0.05 | 1.163 | 0.432 | 59.14 | 4.4 |
| 14.0 | 1.26 | 1.07 | 1.06 | -0.02 | -0.04 | 0.06 | 0.86 | 0.93 | 0.93 | -0.01 | 0.01 | -0.02 | 1.135 | 0.399 | 56.65 | 3.8 |
| 14.5 | 1.18 | 1.06 | 1.05 | 0.01 | 0.02 | 0.01 | 0.86 | 0.87 | 0.88 | -0.03 | -0.02 | 0.00 | 1.117 | 0.390 | 57.24 | 3.6 |
| 15.0 | 1.14 | 1.09 | 1.05 | 0.03 | -0.02 | 0.02 | 0.83 | 0.79 | 0.76 | 0.03 | -0.03 | -0.05 | 1.105 | 0.358 | 54.39 | 3.1 |
| 15.5 | 1.18 | 1.14 | 1.06 | 0.02 | -0.02 | 0.04 | 0.71 | 0.74 | 0.70 | 0.02 | 0.02 | -0.01 | 1.110 | 0.324 | 50.91 | 2.6 |
| 16.0 | 1.16 | 1.18 | 1.17 | -0.03 | 0.00 | 0.04 | 0.70 | 0.65 | 0.61 | 0.01 | 0.01 | -0.01 | 1.120 | 0.292 | 47.40 | 2.2 |
| 16.5 | 1.29 | 1.25 | 1.25 | -0.02 | 0.03 | 0.05 | 0.62 | 0.61 | 0.62 | 0.03 | -0.01 | -0.03 | 1.155 | 0.267 | 44.58 | 2.0 |
| 17.0 | 1.34 | 1.33 | 1.25 | -0.01 | 0.04 | 0.06 | 0.61 | 0.64 | 0.71 | 0.01 | 0.01 | -0.01 | 1.176 | 0.278 | 47.89 | 2.3 |
| 17.5 | 1.38 | 1.35 | 1.31 | 0.01 | 0.03 | 0.06 | 0.67 | 0.69 | 0.71 | 0.02 | 0.03 | 0.04 | 1.196 | 0.289 | 51.26 | 2.5 |
| 18.0 | 1.38 | 1.36 | 1.35 | -0.03 | -0.01 | 0.03 | 0.70 | 0.73 | 0.73 | 0.00 | 0.07 | 0.00 | 1.205 | 0.300 | 54.68 | 2.7 |
| 18.5 | 1.43 | 1.40 | 1.29 | -0.01 | -0.03 | 0.03 | 0.74 | 0.73 | 0.73 | -0.01 | 0.05 | 0.02 | 1.211 | 0.303 | 56.79 | 2.7 |
| 19.0 | 1.41 | 1.43 | 1.35 | -0.02 | -0.06 | 0.02 | 0.81 | 0.82 | 0.78 | 0.00 | -0.02 | 0.03 | 1.227 | 0.327 | 62.89 | 3.1 |
| 19.5 | 1.40 | 1.37 | 1.37 | -0.01 | -0.04 | 0.02 | 0.86 | 0.83 | 0.78 | -0.01 | -0.02 | 0.01 | 1.223 | 0.337 | 66.56 | 3.2 |
| 20.0 | 1.39 | 1.41 | 1.35 | -0.03 | -0.02 | 0.04 | 0.85 | 0.85 | 0.86 | -0.01 | -0.05 | 0.03 | 1.227 | 0.347 | 70.41 | 3.4 |
| 20.5 | 1.35 | 1.36 | 1.34 | -0.01 | 0.02 | 0.03 | 0.87 | 0.94 | 0.88 | 0.01 | -0.04 | 0.03 | 1.219 | 0.368 | 76.54 | 3.6 |
| 21.0 | 1.42 | 1.36 | 1.36 | -0.02 | 0.03 | 0.03 | 0.81 | 0.86 | 0.85 | 0.02 | 0.00 | 0.04 | 1.222 | 0.342 | 72.82 | 3.3 |
| 21.5 | 1.53 | 1.43 | 1.40 | -0.06 | 0.03 | 0.00 | 0.84 | 0.90 | 0.86 | -0.05 | -0.01 | 0.03 | 1.254 | 0.346 | 75.36 | 3.6 |
| 22.0 | 1.61 | 1.52 | 1.44 | -0.04 | 0.03 | 0.01 | 0.97 | 0.96 | 0.87 | -0.07 | 0.02 | 0.05 | 1.286 | 0.363 | 80.90 | 4.0 |
| 22.5 | 1.73 | 1.56 | 1.56 | 0.00 | 0.01 | 0.02 | 1.03 | 1.01 | 0.94 | -0.11 | 0.00 | 0.03 | 1.325 | 0.375 | 85.62 | 4.4 |
| 23.0 | 2.11 | 2.04 | 1.88 | 0.12 | 0.07 | 0.03 | 1.34 | 1.19 | 1.06 | -0.15 | 0.08 | 0.05 | 1.475 | 0.406 | 94.69 | 6.2 |
| 23.5 | 1.46 | 1.66 | 1.72 | 0.21 | -0.28 | 0.24 | 2.60 | 2.27 | 1.89 | 0.14 | 0.12 | -0.05 | 1.480 | 0.761 | 181.32 | 12.3 |
| 24.0 | 0.57 | 0.86 | 0.98 | -0.30 | 0.11 | -0.05 | 1.94 | 2.11 | 2.01 | 0.20 | -0.14 | 0.39 | 1.220 | 0.827 | 201.22 | 13.3 |
| 24.5 | 0.29 | 0.42 | 0.45 | -0.02 | -0.03 | -0.29 | 1.97 | 1.81 | 2.20 | -0.12 | -0.08 | -0.06 | 1.100 | 0.906 | 224.97 | 16.1 |
| 25.0 | 0.02 | 0.25 | -0.10 | 0.07 | 0.01 | -0.15 | 1.42 | 1.63 | 1.65 | -0.08 | -0.03 | -0.14 | 0.901 | 0.869 | 220.29 | 17.8 |

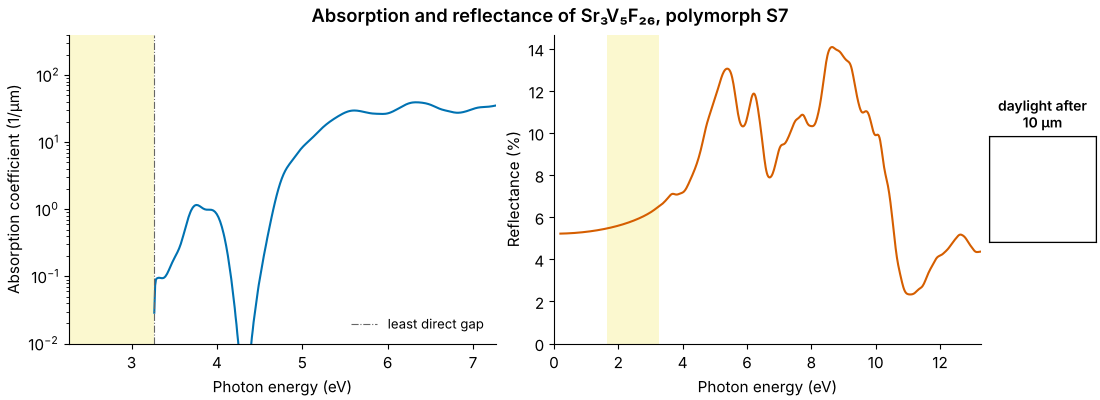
The absorption coefficient of the mean permittivity (left), and the reflectance face on as a mean over polarisations, smoothed by 0.05 eV (middle), moved up by 0.00 eV to HSE06's gap. Yellow marks the visible range. The square is the colour of daylight after 10 µm of the crystal, with no loss to reflection.

Daylight that has passed 10 µm of the crystal has the CIELAB coordinates L* 100, a* 0, b* 0, which is colourless. With no shift it has L* 100, a* 0, b* 0, which is colourless. Daylight and the eye are the CIE's standards, D65 and the observer of 1931. Excitons, which are left out, absorb below the gap, and so could colour it.

These are the most prominent peaks of the mean ε₂ between bands below 13 eV, after smoothing by 0.1 eV. The shares are those of the transitions within 0.25 eV of each, by the shells on which they start and end.

| Energy (eV) | ε₂ | Largest shares |
| --- | --- | --- |
| 5.56 | 1.88 | F p → V d 81% and F p → F p 14% |
| 6.28 | 2.03 | F p → V d 82% and F p → F p 13% |
| 8.60 | 2.61 | F p → V d 73% and F p → F p 15% |

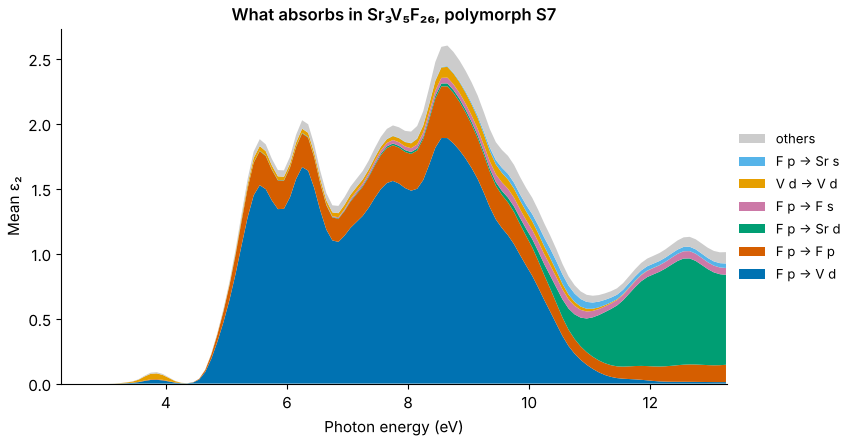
The mean ε₂, moved up by 0.00 eV to HSE06's gap, smoothed by 0.1 eV and split by the shells on which its transitions start and end. The shares are those at the coarser mesh's points, by the states' weights in the atoms' spheres.

#### Energy loss and films

A fast electron loses energy in proportion to −Im(1/ε), which peaks at a plasmon, where ε₁ passes through zero. A peak at which ε₁ stays far from zero comes from transitions between bands, and the main plasmon can lie above the range shown. Local fields, which are left out, move such peaks, and transitions above 30 eV count here only by their static part.

A free-standing film of thickness d passes the share |(1 − r²) e^(iδ) / (1 − r² e^(2iδ))|² of the light, with r = (√ε − 1)/(√ε + 1) and δ = 2π √ε d/λ. The table gives it in %, for the mean permittivity.

| Wavelength (nm) | 50 nm | 200 nm | 1000 nm |
| --- | --- | --- | --- |
| 193 | 13.7 | 0.0 | 0.0 |
| 248 | 56.4 | 14.6 | 0.0 |
| 355 | 75.5 | 94.5 | 66.9 |
| 405 | 79.0 | 81.4 | 87.8 |
| 486 | 83.2 | 82.6 | 88.4 |
| 589 | 87.2 | 97.5 | 79.8 |
| 656 | 89.1 | 100.0 | 98.8 |
| 1064 | 95.3 | 82.3 | 100.0 |
| 1550 | 97.7 | 82.1 | 99.2 |
| 2500 | 99.1 | 89.3 | 88.1 |

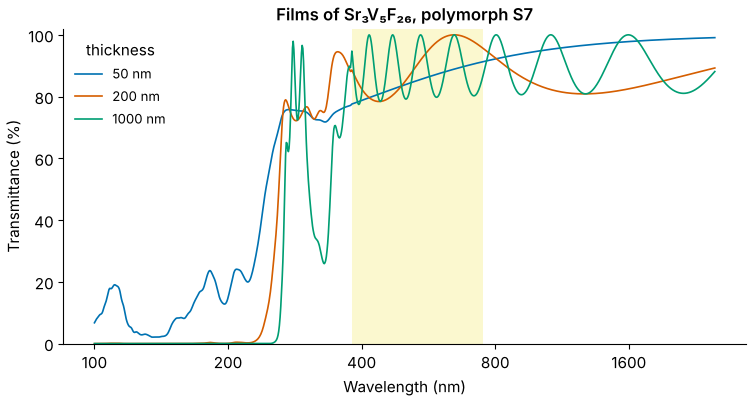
The transmittance of free-standing films of fine grains, with their interference fringes, moved up by 0.00 eV to HSE06's gap. Yellow marks the visible range.

#### Refractive index

Under the gap the principal indices are the roots of the tensor's eigenvalues, and the birefringence is the greatest less the least. The lattice's part, which lowers the index in the infrared, is left out.

| Wavelength (nm) | Least | Middle | Greatest | Mean | Birefringence |
| --- | --- | --- | --- | --- | --- |
| 405 | 1.653 | 1.666 | 1.690 | 1.669 | 0.037 |
| 486 | 1.624 | 1.637 | 1.661 | 1.641 | 0.037 |
| 589 | 1.607 | 1.620 | 1.643 | 1.623 | 0.036 |
| 656 | 1.601 | 1.613 | 1.636 | 1.617 | 0.035 |
| 1064 | 1.586 | 1.597 | 1.620 | 1.601 | 0.034 |
| 1550 | 1.581 | 1.593 | 1.615 | 1.596 | 0.033 |
| 2500 | 1.579 | 1.590 | 1.612 | 1.594 | 0.033 |
| 5000 | 1.578 | 1.589 | 1.611 | 1.593 | 0.033 |

The Abbe number is (n₅₈₉ − 1)/(n₄₈₆ − n₆₅₆) = 0.6233/0.02391 = 26. Infrared phonons and excitons, which are missing, would both lower it.

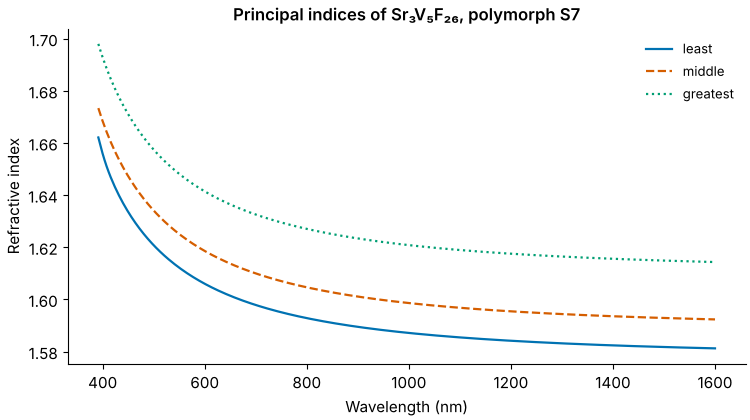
The three principal refractive indices where the crystal doesn't absorb by direct transitions, moved up by 0.00 eV to HSE06's gap. The lattice's part is left out.

Up to 2.45 eV the mean permittivity fits Sellmeier's form n² = 1.7397 + 0.7954 λ²/(λ² − 0.03883), with λ in µm, and misses by 3.3e-05 as a root mean square. From it come the group index, n − λ dn/dλ, and the dispersion of the group velocity, λ³/(2πc²) d²n/dλ². The lattice's part, which turns the dispersion negative in the infrared, is left out.

| Wavelength (nm) | Index | Group index | Dispersion (fs²/mm) |
| --- | --- | --- | --- |
| 589 | 1.623 | 1.693 | 251 |
| 656 | 1.617 | 1.670 | 210 |
| 1064 | 1.601 | 1.619 | 108 |
| 1550 | 1.596 | 1.605 | 70 |
| 2500 | 1.594 | 1.597 | 42 |

#### As a solar absorber

A film of thickness d with a mirror behind it absorbs the share 1 − exp(−2αd) of each energy in the standard spectrum AM1.5G (ASTM G173, 1000 W/m²), which gives its short-circuit current J. Its dark current is taken as the emission of a perfect absorber with its gap of 3.2665 eV, without spin–orbit coupling, at 300 K: J₀ = 2πq (kT)³ (x² + 2x + 2) exp(−x)/(h³c²) = 5.92e-49 mA/cm², with q the electron's charge and x the gap over kT. So a weak edge lowers the current, and isn't allowed to raise the open-circuit voltage, V = kT ln(J/J₀ + 1)/q. The efficiency is the greatest power on the diode's curve, J × V × the fill factor, over the sunlight's. All the sunlight above the gap would give 0.9 mA/cm² and 2.5%, which is Shockley and Queisser's limit. Defects, reflection and transport are left out.

| Thickness (nm) | J (mA/cm²) | Share of the light above the gap (%) | V (V) | Fill factor | Efficiency (%) |
| --- | --- | --- | --- | --- | --- |
| 50 | 0.03 | 4 | 2.783 | 0.948 | 0.1 |
| 100 | 0.07 | 7 | 2.800 | 0.948 | 0.2 |
| 200 | 0.12 | 13 | 2.816 | 0.948 | 0.3 |
| 500 | 0.25 | 28 | 2.835 | 0.948 | 0.7 |
| 1000 | 0.39 | 43 | 2.846 | 0.949 | 1.0 |
| 2000 | 0.53 | 59 | 2.855 | 0.949 | 1.4 |
| 5000 | 0.73 | 80 | 2.863 | 0.949 | 2.0 |

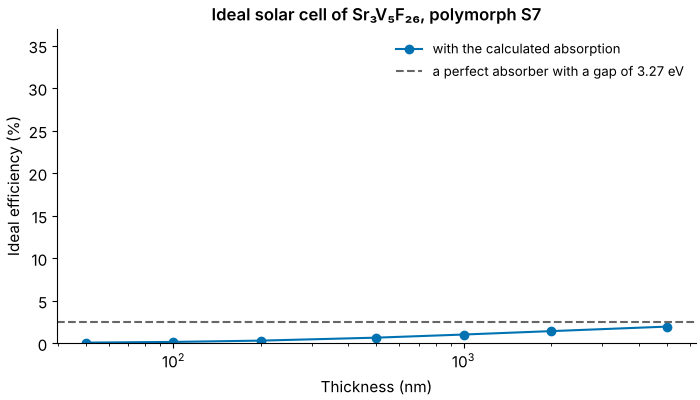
An ideal solar cell's efficiency against the film's thickness, with two passes of the light and a perfect absorber's dark current.

#### Error bars

Each value was found again from the coarser mesh's spectrum, and with the gap raised by its own error bar. Its error bar is the root of the sum of the two changes' squares. That covers the sampling of the Brillouin zone alone, and not along a₃, where both meshes have the same count. The last column has each value with r²SCAN+rVV10+U's own gap. Neither covers excitons, local fields or the lattice's motion.

|  | Finer mesh | Coarser mesh | Gap raised by its error bar | ± | Shifted by 0.97 eV | With no shift |
| --- | --- | --- | --- | --- | --- | --- |
| Mean electronic permittivity after the shift | 2.535 | 2.535 | 2.535 | 0.000 | 2.400 | 2.535 |
| Least principal permittivity | 2.489 | 2.489 | 2.488 | 0.000 | 2.360 | 2.489 |
| Greatest principal permittivity | 2.593 | 2.593 | 2.593 | 0.001 | 2.451 | 2.593 |
| Mean index at 589 nm | 1.6233 | 1.6233 | 1.6231 | 0.0002 | 1.5701 | 1.6233 |
| Birefringence at 589 nm without local fields | 0.0355 | 0.0355 | 0.0355 | 0.0000 | 0.0313 | 0.0355 |
| Abbe number | 26.1 | 26.1 | 26.1 | 0.0 | 37.3 | 26.1 |
| Energy at which absorption first reaches 1 per µm (eV) | 3.705 | 3.706 | 3.708 | 0.004 | 4.637 | 3.705 |
| Absorption 0.5 eV above the least direct gap (1/µm) | 1.16 | 1.15 | 1.16 | 0.01 | 1.47 | 1.16 |
| Absorption 1 eV above the least direct gap (1/µm) | 0.01 | 0.01 | 0.01 | 0.00 | 0.01 | 0.01 |
| Ideal solar efficiency of a 500 nm film (%) | 0.67 | 0.67 | 0.67 | 0.01 | 0.00 | 0.67 |
| Ideal solar efficiency of a 2 µm film (%) | 1.44 | 1.44 | 1.43 | 0.01 | 0.00 | 1.44 |
| Solar limit of a perfect absorber with the same gap (%) | 2.47 | 2.47 | 2.45 | 0.02 | 0.00 | 2.47 |
| Reflectance at 589 nm (%) | 5.65 | 5.65 | 5.64 | 0.00 | 4.92 | 5.65 |

The error bar of HSE06's gaps is the 0.0029 eV between its two meshes, and covers the mesh alone.

#### Limits

The shift rests on HSE06. Another hybrid can give another gap, which the error bars don't cover.

Local fields differ between the axes, so they can change the birefringence by far more than its error bar here. A self-consistent response to a field includes them, and this spectrum doesn't.

Gaussians at a few k-points give the absorption just above the edge as separate bumps, and what they spill under the least direct gap is cut from ε₂ but kept in ε₁. So the onset and any thin film's efficiency are rough.

Transitions within an open shell (d–d or f–f), which are weak but can set a crystal's colour, aren't described by independent electrons. Nor are the multiplets and the pull of a hole left in such a shell, so an edge that starts on one is rough.



Further known sources of error: the limited number of empty bands.

## Carrier masses

The bands are VASP's, in r²SCAN, with a Hubbard U where the polymorph has one.

### Carrier masses of Sr3V5F26 (S7)

State S7 stands for the polymorph. Values are also given for S5, which has no share of its own.

### Ordering S7

#### The bands

The cell, in Å, is the one relaxed in r²SCAN+rVV10, with 34 atoms. Tensors below are in its Cartesian frame, directions in square brackets are the nearest short multiples of its vectors, within 8°, and k-points are fractions of its reciprocal vectors.

```
    5.3012     0.0242     0.0230
   -2.1208     8.7756    -0.0414
   -0.3572    -3.3868     9.8211
```

The density was found in r²SCAN+U without spin–orbit coupling, in VASP, with plane waves to 500 eV on a 5×3×3 mesh. rVV10, which serves the forces, is left out. U − J is 4.5 eV on V d, as fixed by matching HSE06's gap in this compound. The moments were started opposed, as in the lowest of the calculated orders that fit this cell, and the cell ended with 3.0 μB. That state is kept at every temperature. That parts the two spins' edges by 145 meV for holes and 279 meV for electrons. Once heat disorders the moments both spins would count alike, which can double a band's effective density of states and add up to (k/e) ln 2 to the size of its Seebeck coefficient.

VASP printed these iterations, with the energy, its change and the residuals:

```
       N       E                     dE             d eps       ncg     rms          rms(c)
DAV:   1     0.578523018200E+04    0.57852E+04   -0.12939E+05 18060   0.174E+03
DAV:   2     0.613241232890E+03   -0.51720E+04   -0.49858E+04 22040   0.923E+02
DAV:   3    -0.351924680066E+03   -0.96517E+03   -0.91177E+03 30085   0.472E+02
DAV:   4    -0.488633183751E+03   -0.13671E+03   -0.13410E+03 31760   0.226E+02
DAV:   5    -0.502135136203E+03   -0.13502E+02   -0.13012E+02 30750   0.611E+01
DAV:   6    -0.504239741873E+03   -0.21046E+01   -0.19563E+01 32060   0.225E+01    0.552E+01
DAV:   7    -0.329822273214E+03    0.17442E+03   -0.10316E+02 28380   0.756E+01    0.315E+01
DAV:   8    -0.321492385542E+03    0.83299E+01   -0.63450E+01 30730   0.546E+01    0.282E+01
DAV:   9    -0.321832349784E+03   -0.33996E+00   -0.77946E+00 30640   0.252E+01    0.216E+01
DAV:  10    -0.323011849880E+03   -0.11795E+01   -0.10915E+00 30680   0.868E+00    0.187E+01
DAV:  11    -0.324073358499E+03   -0.10615E+01   -0.28876E+00 28880   0.176E+01    0.600E+00
DAV:  12    -0.324599241501E+03   -0.52588E+00   -0.57874E-01 31050   0.631E+00    0.371E+00
DAV:  13    -0.324721269908E+03   -0.12203E+00   -0.98571E-02 31660   0.418E+00    0.255E+00
DAV:  14    -0.324745444685E+03   -0.24175E-01   -0.39246E-02 30710   0.217E+00    0.161E+00
DAV:  15    -0.324749026145E+03   -0.35815E-02   -0.18021E-02 30730   0.196E+00    0.589E-01
DAV:  16    -0.324751251321E+03   -0.22252E-02   -0.97928E-03 31340   0.876E-01    0.355E-01
DAV:  17    -0.324752553794E+03   -0.13025E-02   -0.20479E-03 29750   0.389E-01    0.227E-01
DAV:  18    -0.324753570323E+03   -0.10165E-02   -0.31981E-03 28560   0.458E-01    0.158E-01
DAV:  19    -0.324754388073E+03   -0.81775E-03   -0.12537E-03 17600   0.257E-01    0.119E-01
DAV:  20    -0.324754990577E+03   -0.60250E-03   -0.13405E-03 17330   0.231E-01    0.106E-01
DAV:  21    -0.324756085677E+03   -0.10951E-02   -0.47504E-03 18350   0.399E-01    0.979E-02
DAV:  22    -0.324756986339E+03   -0.90066E-03   -0.74355E-03 25350   0.454E-01    0.849E-02
DAV:  23    -0.324757393868E+03   -0.40753E-03   -0.13062E-03 17090   0.213E-01    0.714E-02
DAV:  24    -0.324758035385E+03   -0.64152E-03   -0.90984E-03 17230   0.492E-01    0.652E-02
DAV:  25    -0.324758600347E+03   -0.56496E-03   -0.68674E-03 23980   0.389E-01    0.635E-02
DAV:  26    -0.324759015828E+03   -0.41548E-03   -0.25286E-03 17510   0.257E-01    0.465E-02
DAV:  27    -0.324759209045E+03   -0.19322E-03   -0.37825E-03 17230   0.289E-01    0.398E-02
DAV:  28    -0.324759390331E+03   -0.18129E-03   -0.40333E-03 17570   0.281E-01    0.387E-02
DAV:  29    -0.324759560567E+03   -0.17024E-03   -0.12727E-03 17480   0.154E-01    0.270E-02
DAV:  30    -0.324759609655E+03   -0.49088E-04   -0.54234E-04 12320   0.120E-01    0.216E-02
DAV:  31    -0.324759633214E+03   -0.23559E-04   -0.89907E-05 11480   0.105E-01    0.179E-02
DAV:  32    -0.324759667812E+03   -0.34598E-04   -0.20077E-04 10650   0.881E-02    0.154E-02
DAV:  33    -0.324759690931E+03   -0.23119E-04   -0.59056E-04 12190   0.108E-01    0.137E-02
DAV:  34    -0.324759719129E+03   -0.28198E-04   -0.67798E-04 12480   0.113E-01    0.128E-02
DAV:  35    -0.324759737689E+03   -0.18561E-04   -0.19563E-04 14580   0.960E-02    0.827E-03
DAV:  36    -0.324759741082E+03   -0.33930E-05   -0.77990E-05 10640   0.653E-02    0.651E-03
DAV:  37    -0.324759758765E+03   -0.17683E-04   -0.21107E-04 10640   0.727E-02    0.628E-03
DAV:  38    -0.324759751561E+03    0.72043E-05   -0.54043E-05 11540   0.652E-02    0.461E-03
DAV:  39    -0.324759756513E+03   -0.49521E-05   -0.45488E-05 10580   0.489E-02
   1 F= -.32475976E+03 E0= -.32475976E+03  d E =-.245216E-52  mag=     2.9999
```

Transport needs the bands' slopes within a few kT of each edge, which a uniform mesh smooths over where a valley is narrow. So the levels were found on an 8×6×4 mesh. No band bends sharply enough near an edge to need a finer spacing there. The mesh has 100 distinct k-points. 7 valence and 20 conduction levels come within 1.2 eV of the edges, and BoltzTraP2 fitted each by a Fourier series that reaches 92 Å in real space. The density, the levels and the fit took 2746 s on 60 CPUs (AMD EPYC).

These are the levels in eV that VASP returned at those k-points, beginning with the nearest to either edge. V1 is the highest valence level and C1 the lowest conduction level.

| k | V3 | V2 | V1 | C1 | C2 | C3 |
| --- | --- | --- | --- | --- | --- | --- |
| (0.5, 0, 0) | −0.5803 | −0.4106 | −0.2661 | 3.0258 | 3.1196 | 3.1910 |
| (0.5, 0, 0.5) | −0.5753 | −0.4118 | −0.2658 | 3.0281 | 3.1186 | 3.1909 |
| (0.5, 0, 0.25) | −0.5777 | −0.4112 | −0.2659 | 3.0270 | 3.1192 | 3.1911 |
| (0.5, 0.167, 0) | −0.5767 | −0.4115 | −0.2674 | 3.0262 | 3.1189 | 3.1926 |
| (0.5, 0.167, 0.5) | −0.5732 | −0.4126 | −0.2670 | 3.0284 | 3.1194 | 3.1916 |
| (0.5, 0.167, −0.25) | −0.5765 | −0.4118 | −0.2671 | 3.0271 | 3.1203 | 3.1914 |
| (0.5, 0.167, 0.25) | −0.5734 | −0.4121 | −0.2672 | 3.0275 | 3.1181 | 3.1928 |
| (0.5, 0.333, 0) | −0.5694 | −0.4133 | −0.2697 | 3.0273 | 3.1177 | 3.1955 |
| (0.375, −0.167, 0.5) | −0.5791 | −0.4162 | −0.2676 | 3.0319 | 3.1143 | 3.1951 |
| (0.5, 0.5, 0) | −0.5658 | −0.4142 | −0.2708 | 3.0278 | 3.1173 | 3.1968 |
| (0.5, 0.333, −0.25) | −0.5707 | −0.4134 | −0.2695 | 3.0279 | 3.1202 | 3.1938 |
| (0.375, −0.167, 0.25) | −0.5813 | −0.4156 | −0.2679 | 3.0308 | 3.1155 | 3.1936 |
| (0.375, −0.167, −0.25) | −0.5800 | −0.4149 | −0.2679 | 3.0316 | 3.1125 | 3.1954 |
| (0.375, −0.167, 0) | −0.5821 | −0.4144 | −0.2681 | 3.0305 | 3.1139 | 3.1940 |
| (0.375, 0, 0.5) | −0.5802 | −0.4163 | −0.2682 | 3.0311 | 3.1145 | 3.1933 |
| (0.5, 0.333, 0.25) | −0.5678 | −0.4139 | −0.2696 | 3.0283 | 3.1182 | 3.1948 |
| (0.375, 0, 0.25) | −0.5818 | −0.4164 | −0.2684 | 3.0300 | 3.1156 | 3.1932 |
| (0.375, 0, −0.25) | −0.5828 | −0.4153 | −0.2684 | 3.0306 | 3.1144 | 3.1928 |
| (0.5, 0.5, 0.25) | −0.5662 | −0.4146 | −0.2706 | 3.0285 | 3.1192 | 3.1955 |
| (0.375, 0, 0) | −0.5843 | −0.4153 | −0.2685 | 3.0295 | 3.1155 | 3.1926 |
| (0.375, 0.167, 0) | −0.5811 | −0.4173 | −0.2726 | 3.0288 | 3.1154 | 3.1951 |
| (0.5, 0.333, 0.5) | −0.5689 | −0.4142 | −0.2694 | 3.0289 | 3.1208 | 3.1933 |
| (0.375, 0.333, 0) | −0.5751 | −0.4188 | −0.2766 | 3.0293 | 3.1137 | 3.1986 |
| (0.5, 0.5, 0.5) | −0.5667 | −0.4150 | −0.2706 | 3.0293 | 3.1213 | 3.1943 |
| (0.375, 0.167, 0.25) | −0.5777 | −0.4179 | −0.2726 | 3.0297 | 3.1152 | 3.1949 |
| (0.375, 0.167, −0.25) | −0.5813 | −0.4172 | −0.2726 | 3.0298 | 3.1160 | 3.1938 |
| (0.375, 0.333, −0.25) | −0.5766 | −0.4191 | −0.2764 | 3.0298 | 3.1153 | 3.1976 |
| (0.375, 0.333, 0.25) | −0.5732 | −0.4190 | −0.2764 | 3.0303 | 3.1146 | 3.1967 |
| (0.375, 0.5, 0) | −0.5730 | −0.4180 | −0.2762 | 3.0304 | 3.1123 | 3.1997 |
| (0.375, 0.167, 0.5) | −0.5780 | −0.4179 | −0.2725 | 3.0306 | 3.1157 | 3.1936 |
| (0.375, 0.333, 0.5) | −0.5745 | −0.4193 | −0.2763 | 3.0308 | 3.1162 | 3.1959 |
| (0.375, 0.5, −0.25) | −0.5732 | −0.4189 | −0.2759 | 3.0308 | 3.1136 | 3.2002 |
| (0.375, −0.333, 0) | −0.5769 | −0.4156 | −0.2718 | 3.0310 | 3.1123 | 3.1976 |
| (0.375, 0.5, 0.25) | −0.5732 | −0.4184 | −0.2760 | 3.0311 | 3.1143 | 3.1975 |
| (0.375, 0.5, 0.5) | −0.5734 | −0.4193 | −0.2758 | 3.0315 | 3.1156 | 3.1980 |
| (0.375, −0.333, 0.25) | −0.5773 | −0.4166 | −0.2716 | 3.0315 | 3.1148 | 3.1960 |
| (0.375, −0.333, 0.5) | −0.5757 | −0.4177 | −0.2715 | 3.0320 | 3.1148 | 3.1974 |
| (0.375, −0.333, −0.25) | −0.5753 | −0.4168 | −0.2717 | 3.0316 | 3.1122 | 3.1989 |
| (0.25, 0.167, 0.25) | −0.5943 | −0.4298 | −0.2820 | 3.0367 | 3.1055 | 3.2006 |
| (0.25, 0.333, 0) | −0.5939 | −0.4304 | −0.2869 | 3.0367 | 3.1029 | 3.2049 |
| (0.25, 0.167, 0) | −0.5965 | −0.4295 | −0.2821 | 3.0368 | 3.1052 | 3.2006 |
| (0.25, 0.333, 0.25) | −0.5922 | −0.4299 | −0.2869 | 3.0369 | 3.1036 | 3.2031 |
| (0.25, 0.333, −0.25) | −0.5942 | −0.4308 | −0.2869 | 3.0371 | 3.1033 | 3.2050 |
| (0.25, 0, 0.25) | −0.5957 | −0.4283 | −0.2782 | 3.0372 | 3.1061 | 3.1981 |
| (0.25, 0.333, 0.5) | −0.5923 | −0.4303 | −0.2868 | 3.0373 | 3.1040 | 3.2033 |
| (0.25, 0.5, 0) | −0.5922 | −0.4285 | −0.2880 | 3.0373 | 3.1008 | 3.2050 |
| (0.25, 0.5, −0.25) | −0.5922 | −0.4302 | −0.2880 | 3.0373 | 3.1012 | 3.2073 |
| (0.25, 0.167, 0.5) | −0.5937 | −0.4294 | −0.2819 | 3.0375 | 3.1052 | 3.1998 |
| (0.25, 0.5, 0.5) | −0.5922 | −0.4299 | −0.2880 | 3.0375 | 3.1025 | 3.2061 |
| (0.25, 0, 0) | −0.5969 | −0.4269 | −0.2783 | 3.0376 | 3.1056 | 3.1966 |
| (0.25, 0.5, 0.25) | −0.5921 | −0.4281 | −0.2879 | 3.0376 | 3.1023 | 3.2039 |
| (0.25, 0.167, −0.25) | −0.5958 | −0.4291 | −0.2819 | 3.0377 | 3.1049 | 3.1998 |
| (0.25, 0, 0.5) | −0.5947 | −0.4280 | −0.2780 | 3.0379 | 3.1048 | 3.1990 |
| (0.25, −0.333, 0.5) | −0.5929 | −0.4285 | −0.2841 | 3.0379 | 3.1024 | 3.2050 |
| (0.25, −0.333, −0.25) | −0.5924 | −0.4275 | −0.2843 | 3.0379 | 3.1006 | 3.2048 |
| (0.25, −0.167, 0.25) | −0.5954 | −0.4266 | −0.2793 | 3.0379 | 3.1048 | 3.1987 |
| (0.25, −0.333, 0.25) | −0.5939 | −0.4264 | −0.2841 | 3.0380 | 3.1028 | 3.2018 |
| (0.25, −0.333, 0) | −0.5934 | −0.4255 | −0.2842 | 3.0381 | 3.1009 | 3.2017 |
| (0.25, −0.167, 0.5) | −0.5941 | −0.4275 | −0.2792 | 3.0381 | 3.1034 | 3.2015 |
| (0.25, 0, −0.25) | −0.5958 | −0.4266 | −0.2782 | 3.0383 | 3.1042 | 3.1976 |
| (0.25, −0.167, 0) | −0.5956 | −0.4247 | −0.2793 | 3.0383 | 3.1034 | 3.1976 |
| (0.25, −0.167, −0.25) | −0.5943 | −0.4257 | −0.2793 | 3.0385 | 3.1019 | 3.2002 |
| (0.125, 0.167, 0.25) | −0.6154 | −0.4420 | −0.2953 | 3.0433 | 3.0951 | 3.2058 |
| (0.125, 0, 0.25) | −0.6137 | −0.4406 | −0.2939 | 3.0434 | 3.0961 | 3.2031 |
| (0.125, 0, 0.5) | −0.6134 | −0.4405 | −0.2940 | 3.0434 | 3.0952 | 3.2039 |
| (0.125, −0.167, 0.5) | −0.6136 | −0.4401 | −0.2958 | 3.0434 | 3.0933 | 3.2064 |
| (0.125, 0.167, 0.5) | −0.6142 | −0.4412 | −0.2953 | 3.0437 | 3.0944 | 3.2055 |
| (0.125, −0.333, 0.5) | −0.6148 | −0.4403 | −0.2987 | 3.0438 | 3.0909 | 3.2109 |
| (0.125, 0.333, 0.25) | −0.6160 | −0.4417 | −0.2981 | 3.0439 | 3.0923 | 3.2077 |
| (0.125, −0.333, −0.25) | −0.6141 | −0.4405 | −0.2987 | 3.0440 | 3.0901 | 3.2065 |
| (0.125, −0.167, 0.25) | −0.6133 | −0.4387 | −0.2957 | 3.0441 | 3.0942 | 3.2033 |
| (0.125, 0.333, 0.5) | −0.6147 | −0.4413 | −0.2983 | 3.0442 | 3.0919 | 3.2098 |
| (0.125, −0.167, −0.25) | −0.6125 | −0.4389 | −0.2957 | 3.0442 | 3.0925 | 3.2037 |
| (0.125, 0.5, 0.5) | −0.6151 | −0.4408 | −0.2998 | 3.0443 | 3.0903 | 3.2129 |
| (0.125, 0.5, −0.25) | −0.6157 | −0.4422 | −0.2998 | 3.0444 | 3.0897 | 3.2089 |
| (0.125, 0.167, 0) | −0.6148 | −0.4415 | −0.2952 | 3.0445 | 3.0947 | 3.2057 |
| (0.125, 0, −0.25) | −0.6126 | −0.4394 | −0.2939 | 3.0446 | 3.0947 | 3.2024 |
| (0.125, 0.333, 0) | −0.6165 | −0.4425 | −0.2981 | 3.0446 | 3.0917 | 3.2072 |
| (0.125, 0.5, 0.25) | −0.6150 | −0.4397 | −0.2997 | 3.0447 | 3.0905 | 3.2078 |
| (0.125, −0.333, 0.25) | −0.6141 | −0.4382 | −0.2985 | 3.0447 | 3.0913 | 3.2062 |
| (0.125, 0, 0) | −0.6128 | −0.4392 | −0.2938 | 3.0448 | 3.0958 | 3.2015 |
| (0.125, 0.333, −0.25) | −0.6152 | −0.4422 | −0.2982 | 3.0448 | 3.0915 | 3.2095 |
| (0.125, 0.5, 0) | −0.6155 | −0.4412 | −0.2997 | 3.0448 | 3.0897 | 3.2055 |
| (0.125, 0.167, −0.25) | −0.6136 | −0.4408 | −0.2951 | 3.0449 | 3.0941 | 3.2054 |
| (0.125, −0.333, 0) | −0.6134 | −0.4386 | −0.2985 | 3.0450 | 3.0903 | 3.2033 |
| (0.125, −0.167, 0) | −0.6124 | −0.4376 | −0.2955 | 3.0450 | 3.0934 | 3.2012 |
| (0, 0, 0.5) | −0.6227 | −0.4460 | −0.3025 | 3.0452 | 3.0912 | 3.2056 |
| (0, 0.167, 0.5) | −0.6240 | −0.4459 | −0.3033 | 3.0456 | 3.0896 | 3.2077 |
| (0, 0.167, 0.25) | −0.6235 | −0.4461 | −0.3030 | 3.0459 | 3.0898 | 3.2059 |
| (0, 0, 0.25) | −0.6216 | −0.4454 | −0.3024 | 3.0462 | 3.0914 | 3.2049 |
| (0, 0.333, 0.25) | −0.6266 | −0.4468 | −0.3044 | 3.0465 | 3.0867 | 3.2067 |
| (0, 0.333, 0.5) | −0.6255 | −0.4456 | −0.3044 | 3.0467 | 3.0867 | 3.2123 |
| (0, 0.167, −0.25) | −0.6220 | −0.4449 | −0.3030 | 3.0471 | 3.0898 | 3.2062 |
| (0, 0.5, 0.5) | −0.6260 | −0.4455 | −0.3050 | 3.0471 | 3.0852 | 3.2150 |
| (0, 0, 0) | −0.6205 | −0.4447 | −0.3022 | 3.0474 | 3.0917 | 3.2042 |
| (0, 0.167, 0) | −0.6216 | −0.4451 | −0.3028 | 3.0476 | 3.0899 | 3.2043 |
| (0, 0.5, 0.25) | −0.6266 | −0.4464 | −0.3049 | 3.0476 | 3.0853 | 3.2076 |
| (0, 0.333, −0.25) | −0.6241 | −0.4454 | −0.3042 | 3.0479 | 3.0867 | 3.2080 |
| (0, 0.333, 0) | −0.6250 | −0.4463 | −0.3041 | 3.0480 | 3.0867 | 3.2041 |
| (0, 0.5, 0) | −0.6271 | −0.4471 | −0.3047 | 3.0482 | 3.0852 | 3.2037 |

BoltzTraP2 returned −0.2657 eV for the valence band's top and 3.0258 eV for the conduction band's bottom. Their difference is a gap of 3.292 eV, against 0.749 eV in the run that relaxed the cell, which had rVV10 and other settings, and no Hubbard term. The gap is left as it is, with no hybrid's correction.

A series can swing between its points, so 28 further k-points beside the edges were calculated and kept out of the fit:

| k | V1 calculated | V1 fitted | C1 calculated | C1 fitted |
| --- | --- | --- | --- | --- |
| (0.491, −0.007, 0.007) | −0.2660 | −0.2661 | 3.0259 | 3.0258 |
| (0.494, 0.019, −0.039) | −0.2661 | −0.2661 | 3.0259 | 3.0258 |
| (−0.476, −0.047, −0.024) | −0.2665 | −0.2665 | 3.0260 | 3.0259 |
| (−0.456, 0.038, −0.102) | −0.2661 | −0.2661 | 3.0265 | 3.0265 |
| (0.491, −0.007, 0.257) | −0.2659 | −0.2659 | 3.0270 | 3.0270 |
| (0.494, 0.019, 0.211) | −0.2660 | −0.2660 | 3.0267 | 3.0267 |
| (−0.476, −0.047, 0.226) | −0.2663 | −0.2663 | 3.0269 | 3.0269 |
| (−0.456, 0.038, 0.148) | −0.2661 | −0.2661 | 3.0270 | 3.0270 |
| (0.491, −0.007, −0.493) | −0.2658 | −0.2658 | 3.0281 | 3.0281 |
| (0.494, 0.019, 0.461) | −0.2658 | −0.2658 | 3.0280 | 3.0281 |
| (−0.476, −0.047, 0.476) | −0.2662 | −0.2662 | 3.0282 | 3.0282 |
| (−0.456, 0.038, 0.398) | −0.2659 | −0.2659 | 3.0285 | 3.0285 |
| (0.491, 0.159, 0.007) | −0.2675 | −0.2675 | 3.0261 | 3.0261 |
| (0.494, 0.185, −0.039) | −0.2678 | −0.2678 | 3.0263 | 3.0262 |
| (−0.476, 0.12, −0.024) | −0.2664 | −0.2664 | 3.0263 | 3.0263 |
| (−0.456, 0.205, −0.102) | −0.2670 | −0.2670 | 3.0273 | 3.0273 |
| (0.491, 0.159, 0.257) | −0.2674 | −0.2673 | 3.0275 | 3.0275 |
| (0.494, 0.185, 0.211) | −0.2677 | −0.2677 | 3.0273 | 3.0273 |
| (−0.476, 0.12, 0.226) | −0.2663 | −0.2663 | 3.0274 | 3.0274 |
| (−0.456, 0.205, 0.148) | −0.2670 | −0.2670 | 3.0280 | 3.0279 |
| (0.491, 0.159, −0.493) | −0.2672 | −0.2672 | 3.0283 | 3.0283 |
| (0.494, 0.185, 0.461) | −0.2675 | −0.2675 | 3.0284 | 3.0284 |
| (−0.476, 0.12, 0.476) | −0.2660 | −0.2660 | 3.0286 | 3.0285 |
| (−0.456, 0.205, 0.398) | −0.2666 | −0.2667 | 3.0292 | 3.0292 |
| (0.491, 0.159, −0.243) | −0.2673 | −0.2673 | 3.0270 | 3.0270 |
| (0.494, 0.185, −0.289) | −0.2676 | −0.2675 | 3.0274 | 3.0274 |
| (−0.476, 0.12, −0.274) | −0.2662 | −0.2661 | 3.0274 | 3.0274 |
| (−0.456, 0.205, −0.352) | −0.2667 | −0.2667 | 3.0286 | 3.0286 |

Over all the bands, weighted by how near each level is to its edge, the root mean square miss is 0.1 meV. The series doesn't overshoot the calculated edges.

#### Valleys and band edges

A valley is a minimum of a band's distance from the gap. Minima with a barrier of under 15 meV between them count as one valley, which is placed at a point of symmetry if it holds one, and its depth is that of its lowest point. These lie within 0.3 eV of their edge. Copies are those that symmetry makes, less any that are joined in that way, and more copies or bands hold more carriers at the same energy. Each band here holds one electron to a cell, since the two spins are counted apart.

| Carriers | k | Depth (eV) | Copies | Bands |
| --- | --- | --- | --- | --- |
| holes | (0.5, 0, 0.5) | 0.000 | 1 | 1 |
| holes | (0.5, 0, 0) | 0.145 | 1 | 1 |
| electrons | (0.5, 0, 0) | 0.000 | 1 | 1 |
| electrons | (0, 0.5, 0) | 0.059 | 1 | 1 |
| electrons | (0.5, 0, 0.5) | 0.165 | 1 | 1 |
| electrons | (0, 0, 0) | 0.194 | 1 | 1 |
| electrons | (0, 0.5, 0.5) | 0.224 | 1 | 1 |
| electrons | (0, 0.5, 0) | 0.257 | 1 | 1 |
| electrons | (0, 0.5, 0.5) | 0.273 | 1 | 2 |

The highest valence band is 0.04 eV wide among the calculated points, and the lowest conduction band 0.02 eV.

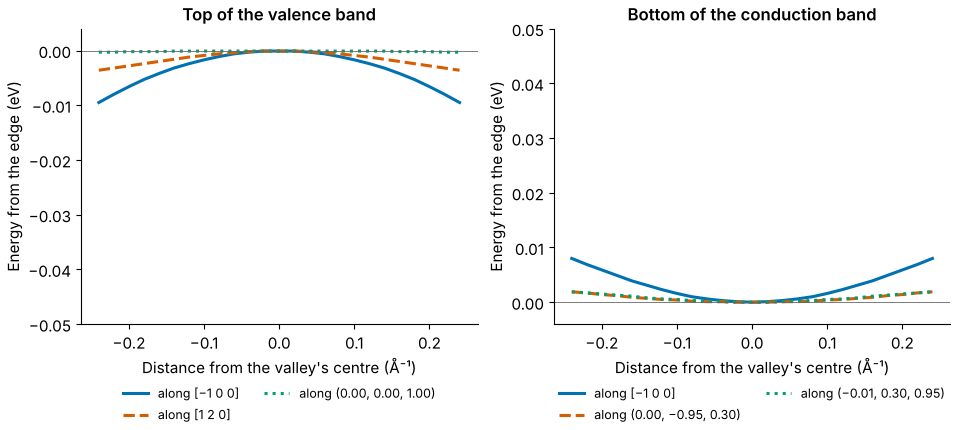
The interpolated bands of state S7 of Sr3V5F26 near each edge, in r²SCAN+U, along the three principal axes of that side's conductivity. Thick lines are the band at the edge, and thin ones any of the next three that come into view. The two panels have their own scales.

The band at the holes' edge, in eV from that edge, through k = (0.5, 0, 0.5):

| Distance (Å⁻¹) | Along [−1 0 0] | Along [1 2 0] | Along (0.00, 0.00, 1.00) |
| --- | --- | --- | --- |
| −0.24 | −0.0095 | −0.0036 | −0.0003 |
| −0.22 | −0.0080 | −0.0032 | −0.0003 |
| −0.20 | −0.0066 | −0.0028 | −0.0002 |
| −0.18 | −0.0053 | −0.0024 | −0.0002 |
| −0.16 | −0.0042 | −0.0020 | −0.0002 |
| −0.14 | −0.0032 | −0.0016 | −0.0001 |
| −0.12 | −0.0024 | −0.0012 | −0.0001 |
| −0.10 | −0.0017 | −0.0009 | −0.0001 |
| −0.08 | −0.0011 | −0.0006 | −0.0001 |
| −0.06 | −0.0006 | −0.0004 | −0.0001 |
| −0.04 | −0.0003 | −0.0002 | −0.0001 |
| −0.02 | −0.0001 | −0.0001 | −0.0001 |
| 0.00 | −0.0001 | −0.0001 | −0.0001 |
| 0.02 | −0.0001 | −0.0001 | −0.0001 |
| 0.04 | −0.0003 | −0.0002 | −0.0001 |
| 0.06 | −0.0006 | −0.0004 | −0.0001 |
| 0.08 | −0.0011 | −0.0006 | −0.0001 |
| 0.10 | −0.0017 | −0.0009 | −0.0001 |
| 0.12 | −0.0024 | −0.0012 | −0.0001 |
| 0.14 | −0.0032 | −0.0016 | −0.0001 |
| 0.16 | −0.0042 | −0.0020 | −0.0002 |
| 0.18 | −0.0053 | −0.0024 | −0.0002 |
| 0.20 | −0.0066 | −0.0028 | −0.0002 |
| 0.22 | −0.0080 | −0.0032 | −0.0003 |
| 0.24 | −0.0095 | −0.0036 | −0.0003 |

Its rise is its mean move away from the gap at ±0.04 Å⁻¹, and a parabola has m/mₑ = 3.81 eV Å² × k² over that rise. These masses are the fitted series' at this one point, and the next section's average over all the warm carriers.

| Along | Rise (meV) | Mass (mₑ) |
| --- | --- | --- |
| [−1 0 0] | 0.20 | flat |
| [1 2 0] | 0.10 | flat |
| (0.00, 0.00, 1.00) | 0.00 | flat |

The band at the electrons' edge, in eV from that edge, through k = (0.5, 0, 0):

| Distance (Å⁻¹) | Along [−1 0 0] | Along (0.00, −0.95, 0.30) | Along (−0.01, 0.30, 0.95) |
| --- | --- | --- | --- |
| −0.24 | 0.0080 | 0.0019 | 0.0019 |
| −0.22 | 0.0069 | 0.0017 | 0.0017 |
| −0.20 | 0.0059 | 0.0014 | 0.0015 |
| −0.18 | 0.0049 | 0.0012 | 0.0013 |
| −0.16 | 0.0039 | 0.0009 | 0.0011 |
| −0.14 | 0.0031 | 0.0007 | 0.0008 |
| −0.12 | 0.0023 | 0.0005 | 0.0006 |
| −0.10 | 0.0016 | 0.0004 | 0.0005 |
| −0.08 | 0.0010 | 0.0002 | 0.0003 |
| −0.06 | 0.0006 | 0.0001 | 0.0002 |
| −0.04 | 0.0003 | 0.0001 | 0.0001 |
| −0.02 | 0.0001 | 0.0000 | 0.0000 |
| 0.00 | 0.0000 | 0.0000 | 0.0000 |
| 0.02 | 0.0001 | 0.0000 | 0.0000 |
| 0.04 | 0.0003 | 0.0001 | 0.0001 |
| 0.06 | 0.0006 | 0.0001 | 0.0002 |
| 0.08 | 0.0010 | 0.0002 | 0.0003 |
| 0.10 | 0.0016 | 0.0004 | 0.0005 |
| 0.12 | 0.0023 | 0.0005 | 0.0006 |
| 0.14 | 0.0031 | 0.0007 | 0.0008 |
| 0.16 | 0.0039 | 0.0009 | 0.0011 |
| 0.18 | 0.0049 | 0.0012 | 0.0013 |
| 0.20 | 0.0059 | 0.0014 | 0.0015 |
| 0.22 | 0.0069 | 0.0017 | 0.0017 |
| 0.24 | 0.0080 | 0.0019 | 0.0019 |

Its rises and masses are found in the same way.

| Along | Rise (meV) | Mass (mₑ) |
| --- | --- | --- |
| [−1 0 0] | 0.30 | 20 |
| (0.00, −0.95, 0.30) | 0.10 | flat |
| (−0.01, 0.30, 0.95) | 0.10 | flat |

#### Effective masses

The mass that counts for conduction averages over every valley and band that the carriers occupy. With one time τ between collisions, σ = ne²τ/m, so the calculated σ/τ and n give the tensor 1/m without any knowledge of τ.

For holes at 300 K, BoltzTraP2 returned these densities and conductivities, with σ/τ in 10¹⁶ S/(m s):

| Fermi level into the band (eV) | Holes per cm³ | xx | xy | xz | yy | yz | zz |
| --- | --- | --- | --- | --- | --- | --- | --- |
| −0.300 | 1.09×10¹⁶ | 0.0006 | 0.0000 | 0.0000 | 0.0001 | 0.0000 | 0.0000 |
| −0.280 | 2.36×10¹⁶ | 0.0014 | 0.0000 | 0.0000 | 0.0002 | 0.0000 | 0.0000 |
| −0.260 | 5.11×10¹⁶ | 0.0030 | −0.0001 | 0.0000 | 0.0005 | 0.0000 | 0.0000 |
| −0.240 | 1.11×10¹⁷ | 0.0065 | −0.0001 | 0.0000 | 0.0010 | 0.0000 | 0.0000 |
| −0.220 | 2.40×10¹⁷ | 0.0140 | −0.0003 | 0.0001 | 0.0022 | 0.0000 | 0.0000 |
| −0.200 | 5.21×10¹⁷ | 0.0304 | −0.0006 | 0.0001 | 0.0047 | 0.0000 | 0.0000 |
| −0.180 | 1.13×10¹⁸ | 0.0659 | −0.0012 | 0.0003 | 0.0103 | 0.0000 | 0.0000 |
| −0.160 | 2.44×10¹⁸ | 0.1427 | −0.0027 | 0.0006 | 0.0222 | −0.0001 | 0.0000 |
| −0.140 | 5.29×10¹⁸ | 0.3084 | −0.0057 | 0.0014 | 0.0480 | −0.0002 | 0.0001 |
| −0.120 | 1.14×10¹⁹ | 0.6648 | −0.0123 | 0.0029 | 0.1034 | −0.0005 | 0.0002 |
| −0.100 | 2.46×10¹⁹ | 1.4239 | −0.0260 | 0.0063 | 0.2210 | −0.0010 | 0.0005 |
| −0.080 | 5.25×10¹⁹ | 3.0079 | −0.0538 | 0.0133 | 0.4643 | −0.0021 | 0.0010 |

Between those rows, the 1.0×10¹⁷ holes per cm³ of a net doping of 10¹⁷ have this σ/τ, in the same unit:

```
    0.005841    -0.000109     0.000026
   -0.000109     0.000911    -0.000004
    0.000026    -0.000004     0.000002
```

Dividing by ne²/mₑ = 0.2818, also in that unit, gives 1/m in 1/mₑ:

```
    0.02073    -0.00039     0.00009
   -0.00039     0.00323    -0.00002
    0.00009    -0.00002     0.00001
```

Its principal masses are over 30 along [1 0 0], over 30 along [1 2 0] and over 30 along (0.00, 0.00, 1.00). The conductivity mass of grains side by side is their harmonic mean, 125 mₑ, which says only that the band is flat and its carriers are localised. The Fermi level lies 0.243 eV from the edge, inside the gap, where one parabolic band of free electrons would hold 2.10×10¹⁵ per cm³. The density-of-states mass is therefore (1.00×10¹⁷/2.10×10¹⁵)^(2/3) = 13.1 mₑ.

With four different tenths of the k-points left out of the fit, though never the two at the edges, the conductivity mass is 125.4, 125.3, 125.3 and 125.3. Its largest change, 0.19 mₑ, is taken as the error from the sampling.

For electrons at 300 K, BoltzTraP2 returned these densities and conductivities, with σ/τ in 10¹⁶ S/(m s):

| Fermi level into the band (eV) | Electrons per cm³ | xx | xy | xz | yy | yz | zz |
| --- | --- | --- | --- | --- | --- | --- | --- |
| −0.300 | 1.43×10¹⁶ | 0.0003 | 0.0000 | 0.0000 | 0.0000 | 0.0000 | 0.0000 |
| −0.280 | 3.10×10¹⁶ | 0.0006 | 0.0000 | 0.0000 | 0.0000 | 0.0000 | 0.0000 |
| −0.260 | 6.71×10¹⁶ | 0.0014 | 0.0000 | 0.0000 | 0.0000 | 0.0000 | 0.0000 |
| −0.240 | 1.46×10¹⁷ | 0.0030 | 0.0000 | 0.0000 | 0.0001 | 0.0000 | 0.0001 |
| −0.220 | 3.15×10¹⁷ | 0.0066 | 0.0000 | 0.0000 | 0.0002 | 0.0000 | 0.0001 |
| −0.200 | 6.84×10¹⁷ | 0.0142 | 0.0001 | 0.0001 | 0.0004 | 0.0000 | 0.0003 |
| −0.180 | 1.48×10¹⁸ | 0.0308 | 0.0001 | 0.0002 | 0.0009 | −0.0001 | 0.0006 |
| −0.160 | 3.21×10¹⁸ | 0.0667 | 0.0002 | 0.0005 | 0.0019 | −0.0002 | 0.0013 |
| −0.140 | 6.95×10¹⁸ | 0.1443 | 0.0005 | 0.0010 | 0.0041 | −0.0004 | 0.0028 |
| −0.120 | 1.50×10¹⁹ | 0.3109 | 0.0011 | 0.0021 | 0.0088 | −0.0009 | 0.0061 |
| −0.100 | 3.23×10¹⁹ | 0.6654 | 0.0023 | 0.0045 | 0.0189 | −0.0019 | 0.0131 |
| −0.080 | 6.89×10¹⁹ | 1.4038 | 0.0046 | 0.0096 | 0.0402 | −0.0040 | 0.0276 |

Between those rows, the 1.0×10¹⁷ electrons per cm³ of a net doping of 10¹⁷ have this σ/τ, in the same unit:

```
    0.002082     0.000008     0.000014
    0.000008     0.000059    -0.000006
    0.000014    -0.000006     0.000041
```

Dividing by ne²/mₑ = 0.2818, also in that unit, gives 1/m in 1/mₑ:

```
    0.00739     0.00003     0.00005
    0.00003     0.00021    -0.00002
    0.00005    -0.00002     0.00015
```

Its principal masses are over 30 along [1 0 0], over 30 along (0.00, 0.96, −0.30) and over 30 along (−0.01, 0.30, 0.96). The conductivity mass of grains side by side is their harmonic mean, 387 mₑ, which says only that the band is flat and its carriers are localised. The Fermi level lies 0.250 eV from the edge, inside the gap, where one parabolic band of free electrons would hold 1.60×10¹⁵ per cm³. The density-of-states mass is therefore (1.00×10¹⁷/1.60×10¹⁵)^(2/3) = 15.7 mₑ.

With four different tenths of the k-points left out of the fit, though never the two at the edges, the conductivity mass is 388.2, 387.5, 387.5 and 387.5. Its largest change, 0.68 mₑ, is taken as the error from the sampling. BoltzTraP2's four fits and sums, for both carriers, took 29 s on 4 CPUs (AMD EPYC).

Hotter carriers reach further from the edge, where a band is no longer a parabola and other valleys begin:

| Carriers | T (K) | Lightest | Middle | Heaviest | Conductivity mass | Density-of-states mass |
| --- | --- | --- | --- | --- | --- | --- |
| holes | 300 | over 30 | over 30 | over 30 | over 30 | 13.1 |
| holes | 600 | over 30 | over 30 | over 30 | over 30 | 8.21 |
| holes | 900 | over 30 | over 30 | over 30 | over 30 | 6.30 |
| electrons | 300 | over 30 | over 30 | over 30 | over 30 | 15.7 |
| electrons | 600 | over 30 | over 30 | over 30 | over 30 | 10.6 |
| electrons | 900 | over 30 | over 30 | over 30 | over 30 | 8.85 |

#### Polarons

A carrier in a polar crystal polarises the ions round it, and drags that cloud along. The coupling comes from the gap between the electronic permittivity ε∞ and the static one ε₀, which were calculated with the infrared response:

```
    2.342    -0.002    -0.005
   -0.002     2.397    -0.002
   -0.005    -0.002     2.405
```

```
    7.709     0.655    -0.548
    0.655     9.098     0.204
   -0.548     0.204     8.736
```

For long waves along x, y and z the longitudinal modes are the zeros of ε(ω), and each contributes a part of 1/ε∞ − 1/ε₀, here divided by three for the mean over the directions. The strongest are:

| Wave along | Energy (meV) | Frequency (THz) | Part of 1/ε∞ − 1/ε₀ |
| --- | --- | --- | --- |
| x | 86.3 | 20.87 | 0.0235 |
| z | 93.2 | 22.54 | 0.0200 |
| x | 95.7 | 23.15 | 0.0189 |
| z | 98.0 | 23.70 | 0.0155 |
| y | 98.4 | 23.79 | 0.0129 |
| y | 84.7 | 20.47 | 0.0112 |
| y | 86.4 | 20.88 | 0.0072 |
| x | 20.7 | 5.00 | 0.0070 |
| y | 21.1 | 5.10 | 0.0068 |
| z | 84.3 | 20.39 | 0.0067 |
| y | 88.1 | 21.31 | 0.0055 |
| y | 22.1 | 5.33 | 0.0054 |
| x | 23.3 | 5.64 | 0.0046 |
| z | 20.6 | 4.98 | 0.0038 |
| x | 80.0 | 19.35 | 0.0036 |
| y | 80.4 | 19.45 | 0.0034 |
| z | 40.0 | 9.68 | 0.0032 |
| x | 17.1 | 4.13 | 0.0031 |
| y | 93.6 | 22.62 | 0.0031 |
| z | 68.1 | 16.46 | 0.0030 |
| z | 17.8 | 4.31 | 0.0029 |
| z | 9.2 | 2.22 | 0.0029 |
| x | 36.2 | 8.76 | 0.0028 |
| x | 17.7 | 4.29 | 0.0026 |
| z | 34.6 | 8.36 | 0.0026 |
| y | 28.5 | 6.89 | 0.0025 |
| z | 27.2 | 6.58 | 0.0025 |
| z | 21.9 | 5.30 | 0.0024 |
| y | 41.0 | 9.91 | 0.0023 |
| z | 35.7 | 8.64 | 0.0023 |

All of them add up to 0.3019. They are replaced by the one phonon that a slow carrier would absorb as often, which is 37.2 meV at 300 K.

The holes and the electrons have a mass over 30, so they are localised already, and the models of a polaron and a hydrogen-like dopant don't apply to them.

#### The undoped crystal

A band holds carriers as N = 2(m kT/2πħ²)^(3/2) levels at its edge would, with m the density-of-states mass above. Heat then excites nᵢ = √(N_c N_v) exp(−E_g/2kT) of each kind. The gap is 3.292 eV, as these bands have it, and is kept at its value for atoms at rest.

| T (K) | N_c (per cm³) | N_v (per cm³) | E_g/2kT | nᵢ (per cm³) | Fermi level above the valence top (eV) |
| --- | --- | --- | --- | --- | --- |
| 300 | 1.57×10²¹ | 1.19×10²¹ | 63.66 | 3.08×10⁻⁷ | 1.642 |
| 600 | 2.44×10²¹ | 1.67×10²¹ | 31.83 | 3.03×10⁷ | 1.636 |
| 900 | 3.43×10²¹ | 2.06×10²¹ | 21.22 | 1.62×10¹² | 1.626 |

### Ordering S5

#### The bands

The cell, in Å, is the one relaxed in r²SCAN+rVV10, with 34 atoms. Tensors below are in its Cartesian frame, directions in square brackets are the nearest short multiples of its vectors, within 8°, and k-points are fractions of its reciprocal vectors.

```
    5.3317     0.0136    -0.0087
   -2.1443     8.7836    -0.0302
   -0.2992    -3.3620     9.8142
```

The density was found in r²SCAN+U without spin–orbit coupling, in VASP, with plane waves to 500 eV on a 5×3×3 mesh. rVV10, which serves the forces, is left out. U − J is 4.5 eV on V d, as fixed by matching HSE06's gap in this compound. The moments were started opposed, as in the lowest of the calculated orders that fit this cell, and the cell ended with 3.0 μB. That state is kept at every temperature. That parts the two spins' edges by 145 meV for holes and 272 meV for electrons. Once heat disorders the moments both spins would count alike, which can double a band's effective density of states and add up to (k/e) ln 2 to the size of its Seebeck coefficient.

VASP printed these iterations, with the energy, its change and the residuals:

```
       N       E                     dE             d eps       ncg     rms          rms(c)
DAV:   1     0.578245161304E+04    0.57825E+04   -0.12925E+05 18050   0.174E+03
DAV:   2     0.604827785021E+03   -0.51776E+04   -0.49906E+04 22130   0.921E+02
DAV:   3    -0.354694261813E+03   -0.95952E+03   -0.90927E+03 30050   0.474E+02
DAV:   4    -0.488874996389E+03   -0.13418E+03   -0.13166E+03 31830   0.225E+02
DAV:   5    -0.502195634319E+03   -0.13321E+02   -0.12829E+02 30750   0.602E+01
DAV:   6    -0.504293587628E+03   -0.20980E+01   -0.19542E+01 32100   0.225E+01    0.554E+01
DAV:   7    -0.329609726306E+03    0.17468E+03   -0.10416E+02 28460   0.757E+01    0.316E+01
DAV:   8    -0.321566725625E+03    0.80430E+01   -0.62601E+01 30920   0.541E+01    0.284E+01
DAV:   9    -0.321796794499E+03   -0.23007E+00   -0.77552E+00 30620   0.251E+01    0.217E+01
DAV:  10    -0.323004179208E+03   -0.12074E+01   -0.10904E+00 30780   0.871E+00    0.187E+01
DAV:  11    -0.324082015987E+03   -0.10778E+01   -0.29095E+00 28860   0.176E+01    0.609E+00
DAV:  12    -0.324602832553E+03   -0.52082E+00   -0.57339E-01 31050   0.618E+00    0.374E+00
DAV:  13    -0.324744385723E+03   -0.14155E+00   -0.12041E-01 31470   0.474E+00    0.244E+00
DAV:  14    -0.324765071493E+03   -0.20686E-01   -0.38343E-02 30580   0.198E+00    0.160E+00
DAV:  15    -0.324767593575E+03   -0.25221E-02   -0.17296E-02 30280   0.198E+00    0.579E-01
DAV:  16    -0.324769781058E+03   -0.21875E-02   -0.87743E-03 31210   0.845E-01    0.360E-01
DAV:  17    -0.324770868889E+03   -0.10878E-02   -0.18260E-03 29860   0.423E-01    0.221E-01
DAV:  18    -0.324771455845E+03   -0.58696E-03   -0.17976E-03 28230   0.393E-01    0.148E-01
DAV:  19    -0.324772008382E+03   -0.55254E-03   -0.82883E-04 18800   0.267E-01    0.102E-01
DAV:  20    -0.324772297901E+03   -0.28952E-03   -0.61371E-04 17130   0.193E-01    0.900E-02
DAV:  21    -0.324772843409E+03   -0.54551E-03   -0.14988E-03 16630   0.291E-01    0.833E-02
DAV:  22    -0.324773337627E+03   -0.49422E-03   -0.28902E-03 21880   0.363E-01    0.695E-02
DAV:  23    -0.324773675571E+03   -0.33794E-03   -0.12172E-03 19390   0.228E-01    0.585E-02
DAV:  24    -0.324773972453E+03   -0.29688E-03   -0.15962E-03 16280   0.265E-01    0.515E-02
DAV:  25    -0.324774266673E+03   -0.29422E-03   -0.47101E-03 16910   0.426E-01    0.468E-02
DAV:  26    -0.324774615449E+03   -0.34878E-03   -0.35220E-03 22220   0.325E-01    0.407E-02
DAV:  27    -0.324774846185E+03   -0.23074E-03   -0.44844E-04 14320   0.134E-01    0.301E-02
DAV:  28    -0.324774929940E+03   -0.83755E-04   -0.18753E-04 10350   0.110E-01    0.219E-02
DAV:  29    -0.324775004118E+03   -0.74178E-04   -0.95593E-04 12680   0.167E-01    0.220E-02
DAV:  30    -0.324775045564E+03   -0.41446E-04   -0.18577E-04 13490   0.832E-02    0.186E-02
DAV:  31    -0.324775072240E+03   -0.26676E-04   -0.28722E-04 11620   0.103E-01    0.165E-02
DAV:  32    -0.324775116706E+03   -0.44466E-04   -0.49567E-04 12750   0.105E-01    0.153E-02
DAV:  33    -0.324775140577E+03   -0.23871E-04   -0.34313E-04 11160   0.102E-01    0.137E-02
DAV:  34    -0.324775164840E+03   -0.24263E-04   -0.15180E-04 12500   0.964E-02    0.997E-03
DAV:  35    -0.324775167191E+03   -0.23513E-05   -0.25784E-04 11160   0.913E-02    0.917E-03
DAV:  36    -0.324775193079E+03   -0.25888E-04   -0.10016E-04 11810   0.762E-02    0.725E-03
DAV:  37    -0.324775183434E+03    0.96446E-05   -0.11430E-04 10580   0.770E-02    0.605E-03
DAV:  38    -0.324775176860E+03    0.65746E-05   -0.19042E-04 10320   0.728E-02    0.572E-03
DAV:  39    -0.324775194553E+03   -0.17693E-04   -0.92622E-05 12250   0.643E-02    0.404E-03
DAV:  40    -0.324775213312E+03   -0.18759E-04   -0.33908E-05 10850   0.515E-02    0.321E-03
DAV:  41    -0.324775212448E+03    0.86376E-06   -0.19386E-05 10120   0.433E-02
   1 F= -.32477521E+03 E0= -.32477521E+03  d E =-.119155E-12  mag=     2.9999
```

Transport needs the bands' slopes within a few kT of each edge, which a uniform mesh smooths over where a valley is narrow. So the levels were found on an 8×6×4 mesh. No band bends sharply enough near an edge to need a finer spacing there. The mesh has 100 distinct k-points. 7 valence and 20 conduction levels come within 1.2 eV of the edges, and BoltzTraP2 fitted each by a Fourier series that reaches 92 Å in real space. The density, the levels and the fit took 1892 s on 60 CPUs (Intel Xeon).

These are the levels in eV that VASP returned at those k-points, beginning with the nearest to either edge. V1 is the highest valence level and C1 the lowest conduction level.

| k | V3 | V2 | V1 | C1 | C2 | C3 |
| --- | --- | --- | --- | --- | --- | --- |
| (0.5, 0, 0) | −0.6196 | −0.4570 | −0.3119 | 2.9865 | 3.0910 | 3.1526 |
| (0.5, 0, 0.5) | −0.6153 | −0.4582 | −0.3116 | 2.9887 | 3.0894 | 3.1538 |
| (0.5, 0, 0.25) | −0.6174 | −0.4577 | −0.3118 | 2.9876 | 3.0901 | 3.1534 |
| (0.5, 0.167, 0) | −0.6161 | −0.4577 | −0.3130 | 2.9869 | 3.0898 | 3.1544 |
| (0.5, 0.167, 0.5) | −0.6132 | −0.4588 | −0.3127 | 2.9890 | 3.0901 | 3.1539 |
| (0.5, 0.167, −0.25) | −0.6161 | −0.4581 | −0.3128 | 2.9877 | 3.0915 | 3.1529 |
| (0.5, 0.333, 0) | −0.6091 | −0.4592 | −0.3152 | 2.9878 | 3.0880 | 3.1571 |
| (0.5, 0.167, 0.25) | −0.6133 | −0.4583 | −0.3129 | 2.9881 | 3.0886 | 3.1553 |
| (0.5, 0.5, 0) | −0.6057 | −0.4600 | −0.3162 | 2.9883 | 3.0872 | 3.1582 |
| (0.5, 0.333, −0.25) | −0.6105 | −0.4594 | −0.3150 | 2.9884 | 3.0911 | 3.1549 |
| (0.375, −0.167, 0.5) | −0.6185 | −0.4620 | −0.3139 | 2.9924 | 3.0849 | 3.1579 |
| (0.5, 0.333, 0.25) | −0.6077 | −0.4598 | −0.3150 | 2.9889 | 3.0885 | 3.1566 |
| (0.375, −0.167, 0.25) | −0.6205 | −0.4614 | −0.3140 | 2.9913 | 3.0867 | 3.1554 |
| (0.5, 0.5, 0.25) | −0.6062 | −0.4603 | −0.3160 | 2.9891 | 3.0896 | 3.1567 |
| (0.375, −0.167, −0.25) | −0.6192 | −0.4608 | −0.3143 | 2.9919 | 3.0831 | 3.1583 |
| (0.375, 0.167, 0) | −0.6195 | −0.4637 | −0.3188 | 2.9893 | 3.0860 | 3.1572 |
| (0.375, 0, 0.5) | −0.6194 | −0.4626 | −0.3144 | 2.9916 | 3.0851 | 3.1564 |
| (0.375, −0.167, 0) | −0.6212 | −0.4602 | −0.3144 | 2.9909 | 3.0848 | 3.1558 |
| (0.375, 0, 0.25) | −0.6206 | −0.4626 | −0.3145 | 2.9905 | 3.0864 | 3.1557 |
| (0.5, 0.333, 0.5) | −0.6091 | −0.4600 | −0.3148 | 2.9895 | 3.0916 | 3.1546 |
| (0.375, 0, −0.25) | −0.6214 | −0.4615 | −0.3146 | 2.9910 | 3.0853 | 3.1554 |
| (0.375, 0.333, 0) | −0.6138 | −0.4647 | −0.3224 | 2.9897 | 3.0838 | 3.1608 |
| (0.375, 0, 0) | −0.6228 | −0.4616 | −0.3148 | 2.9899 | 3.0866 | 3.1543 |
| (0.5, 0.5, 0.5) | −0.6068 | −0.4607 | −0.3158 | 2.9899 | 3.0922 | 3.1552 |
| (0.375, 0.167, 0.25) | −0.6166 | −0.4643 | −0.3186 | 2.9902 | 3.0854 | 3.1576 |
| (0.375, 0.333, −0.25) | −0.6152 | −0.4650 | −0.3223 | 2.9902 | 3.0859 | 3.1592 |
| (0.375, 0.167, −0.25) | −0.6198 | −0.4635 | −0.3186 | 2.9903 | 3.0868 | 3.1558 |
| (0.375, 0.333, 0.25) | −0.6124 | −0.4649 | −0.3222 | 2.9907 | 3.0847 | 3.1589 |
| (0.375, 0.5, 0) | −0.6122 | −0.4634 | −0.3220 | 2.9908 | 3.0822 | 3.1617 |
| (0.375, 0.167, 0.5) | −0.6170 | −0.4641 | −0.3185 | 2.9911 | 3.0862 | 3.1563 |
| (0.375, 0.333, 0.5) | −0.6137 | −0.4653 | −0.3221 | 2.9912 | 3.0867 | 3.1576 |
| (0.375, 0.5, −0.25) | −0.6123 | −0.4645 | −0.3219 | 2.9912 | 3.0839 | 3.1621 |
| (0.375, −0.333, 0) | −0.6163 | −0.4610 | −0.3180 | 2.9913 | 3.0827 | 3.1596 |
| (0.375, 0.5, 0.25) | −0.6126 | −0.4637 | −0.3218 | 2.9915 | 3.0846 | 3.1589 |
| (0.375, 0.5, 0.5) | −0.6128 | −0.4648 | −0.3217 | 2.9918 | 3.0862 | 3.1592 |
| (0.375, −0.333, 0.25) | −0.6168 | −0.4620 | −0.3177 | 2.9918 | 3.0856 | 3.1573 |
| (0.375, −0.333, −0.25) | −0.6149 | −0.4624 | −0.3179 | 2.9919 | 3.0825 | 3.1614 |
| (0.375, −0.333, 0.5) | −0.6152 | −0.4632 | −0.3177 | 2.9923 | 3.0855 | 3.1592 |
| (0.25, 0.333, 0) | −0.6303 | −0.4761 | −0.3342 | 2.9966 | 3.0728 | 3.1687 |
| (0.25, 0.167, 0) | −0.6324 | −0.4759 | −0.3295 | 2.9967 | 3.0756 | 3.1631 |
| (0.25, 0.167, 0.25) | −0.6307 | −0.4760 | −0.3293 | 2.9967 | 3.0757 | 3.1637 |
| (0.25, 0.333, 0.25) | −0.6292 | −0.4754 | −0.3341 | 2.9969 | 3.0736 | 3.1663 |
| (0.25, 0.333, −0.25) | −0.6304 | −0.4765 | −0.3342 | 2.9970 | 3.0737 | 3.1679 |
| (0.25, 0, 0.25) | −0.6323 | −0.4744 | −0.3255 | 2.9971 | 3.0768 | 3.1605 |
| (0.25, 0.5, −0.25) | −0.6294 | −0.4752 | −0.3353 | 2.9971 | 3.0714 | 3.1713 |
| (0.25, 0.5, 0) | −0.6298 | −0.4734 | −0.3353 | 2.9972 | 3.0708 | 3.1688 |
| (0.25, 0.333, 0.5) | −0.6293 | −0.4759 | −0.3342 | 2.9973 | 3.0743 | 3.1657 |
| (0.25, 0.167, 0.5) | −0.6303 | −0.4756 | −0.3292 | 2.9974 | 3.0756 | 3.1629 |
| (0.25, 0.5, 0.5) | −0.6295 | −0.4748 | −0.3352 | 2.9974 | 3.0731 | 3.1681 |
| (0.25, 0, 0) | −0.6334 | −0.4730 | −0.3257 | 2.9975 | 3.0765 | 3.1585 |
| (0.25, 0.167, −0.25) | −0.6319 | −0.4753 | −0.3294 | 2.9975 | 3.0756 | 3.1622 |
| (0.25, 0.5, 0.25) | −0.6299 | −0.4729 | −0.3351 | 2.9975 | 3.0724 | 3.1662 |
| (0.25, −0.333, 0.5) | −0.6307 | −0.4734 | −0.3315 | 2.9977 | 3.0731 | 3.1675 |
| (0.25, 0, 0.5) | −0.6314 | −0.4741 | −0.3255 | 2.9978 | 3.0754 | 3.1624 |
| (0.25, −0.333, −0.25) | −0.6302 | −0.4723 | −0.3317 | 2.9978 | 3.0709 | 3.1692 |
| (0.25, −0.167, 0.25) | −0.6328 | −0.4720 | −0.3266 | 2.9978 | 3.0758 | 3.1604 |
| (0.25, −0.333, 0) | −0.6315 | −0.4703 | −0.3317 | 2.9979 | 3.0712 | 3.1647 |
| (0.25, −0.333, 0.25) | −0.6318 | −0.4712 | −0.3315 | 2.9979 | 3.0734 | 3.1635 |
| (0.25, −0.167, 0.5) | −0.6316 | −0.4730 | −0.3266 | 2.9980 | 3.0742 | 3.1647 |
| (0.25, 0, −0.25) | −0.6325 | −0.4728 | −0.3257 | 2.9982 | 3.0751 | 3.1605 |
| (0.25, −0.167, 0) | −0.6330 | −0.4702 | −0.3267 | 2.9982 | 3.0741 | 3.1600 |
| (0.25, −0.167, −0.25) | −0.6318 | −0.4712 | −0.3267 | 2.9984 | 3.0725 | 3.1641 |
| (0.125, 0, 0.5) | −0.6477 | −0.4867 | −0.3426 | 3.0029 | 3.0658 | 3.1671 |
| (0.125, 0.167, 0.25) | −0.6491 | −0.4879 | −0.3437 | 3.0029 | 3.0654 | 3.1699 |
| (0.125, −0.167, 0.5) | −0.6484 | −0.4855 | −0.3444 | 3.0029 | 3.0641 | 3.1699 |
| (0.125, 0, 0.25) | −0.6480 | −0.4867 | −0.3425 | 3.0030 | 3.0669 | 3.1649 |
| (0.125, 0.167, 0.5) | −0.6482 | −0.4872 | −0.3439 | 3.0031 | 3.0649 | 3.1685 |
| (0.125, −0.333, 0.5) | −0.6500 | −0.4849 | −0.3474 | 3.0031 | 3.0615 | 3.1740 |
| (0.125, 0.333, 0.25) | −0.6503 | −0.4868 | −0.3467 | 3.0034 | 3.0623 | 3.1723 |
| (0.125, −0.333, −0.25) | −0.6494 | −0.4851 | −0.3474 | 3.0034 | 3.0604 | 3.1722 |
| (0.125, 0.333, 0.5) | −0.6491 | −0.4863 | −0.3469 | 3.0035 | 3.0623 | 3.1728 |
| (0.125, −0.167, 0.25) | −0.6484 | −0.4842 | −0.3442 | 3.0035 | 3.0651 | 3.1646 |
| (0.125, 0.5, 0.5) | −0.6500 | −0.4852 | −0.3485 | 3.0036 | 3.0607 | 3.1756 |
| (0.125, −0.167, −0.25) | −0.6477 | −0.4844 | −0.3443 | 3.0036 | 3.0631 | 3.1686 |
| (0.125, 0.5, −0.25) | −0.6503 | −0.4867 | −0.3486 | 3.0037 | 3.0599 | 3.1740 |
| (0.125, 0, −0.25) | −0.6471 | −0.4854 | −0.3425 | 3.0040 | 3.0654 | 3.1653 |
| (0.125, 0.167, 0) | −0.6487 | −0.4875 | −0.3437 | 3.0040 | 3.0652 | 3.1687 |
| (0.125, 0.333, 0) | −0.6504 | −0.4878 | −0.3467 | 3.0040 | 3.0618 | 3.1725 |
| (0.125, 0.5, 0.25) | −0.6502 | −0.4841 | −0.3483 | 3.0040 | 3.0607 | 3.1713 |
| (0.125, 0, 0) | −0.6474 | −0.4853 | −0.3423 | 3.0041 | 3.0666 | 3.1633 |
| (0.125, 0.333, −0.25) | −0.6492 | −0.4873 | −0.3469 | 3.0041 | 3.0619 | 3.1728 |
| (0.125, −0.333, 0.25) | −0.6496 | −0.4828 | −0.3471 | 3.0041 | 3.0619 | 3.1681 |
| (0.125, 0.167, −0.25) | −0.6477 | −0.4868 | −0.3438 | 3.0042 | 3.0648 | 3.1674 |
| (0.125, 0.5, 0) | −0.6506 | −0.4856 | −0.3483 | 3.0042 | 3.0597 | 3.1705 |
| (0.125, −0.167, 0) | −0.6477 | −0.4830 | −0.3441 | 3.0043 | 3.0641 | 3.1638 |
| (0.125, −0.333, 0) | −0.6491 | −0.4830 | −0.3471 | 3.0044 | 3.0606 | 3.1674 |
| (0, 0, 0.5) | −0.6559 | −0.4923 | −0.3516 | 3.0045 | 3.0619 | 3.1686 |
| (0, 0.167, 0.5) | −0.6572 | −0.4917 | −0.3524 | 3.0049 | 3.0602 | 3.1707 |
| (0, 0.167, 0.25) | −0.6569 | −0.4918 | −0.3521 | 3.0053 | 3.0601 | 3.1712 |
| (0, 0, 0.25) | −0.6551 | −0.4915 | −0.3513 | 3.0054 | 3.0622 | 3.1671 |
| (0, 0.333, 0.25) | −0.6599 | −0.4915 | −0.3536 | 3.0058 | 3.0568 | 3.1719 |
| (0, 0.333, 0.5) | −0.6590 | −0.4903 | −0.3537 | 3.0058 | 3.0572 | 3.1753 |
| (0, 0.5, 0.5) | −0.6597 | −0.4898 | −0.3544 | 3.0062 | 3.0557 | 3.1779 |
| (0, 0.167, −0.25) | −0.6557 | −0.4906 | −0.3519 | 3.0063 | 3.0606 | 3.1673 |
| (0, 0, 0) | −0.6542 | −0.4907 | −0.3511 | 3.0065 | 3.0624 | 3.1657 |
| (0, 0.167, 0) | −0.6555 | −0.4907 | −0.3518 | 3.0067 | 3.0605 | 3.1673 |
| (0, 0.5, 0.25) | −0.6600 | −0.4905 | −0.3541 | 3.0067 | 3.0555 | 3.1717 |
| (0, 0.333, −0.25) | −0.6579 | −0.4901 | −0.3535 | 3.0069 | 3.0572 | 3.1703 |
| (0, 0.333, 0) | −0.6586 | −0.4911 | −0.3532 | 3.0072 | 3.0569 | 3.1685 |
| (0, 0.5, 0) | −0.6606 | −0.4913 | −0.3539 | 3.0075 | 3.0552 | 3.1684 |

BoltzTraP2 returned −0.3116 eV for the valence band's top and 2.9865 eV for the conduction band's bottom. Their difference is a gap of 3.298 eV, against 0.757 eV in the run that relaxed the cell, which had rVV10 and other settings, and no Hubbard term. The gap is left as it is, with no hybrid's correction.

A series can swing between its points, so 28 further k-points beside the edges were calculated and kept out of the fit:

| k | V1 calculated | V1 fitted | C1 calculated | C1 fitted |
| --- | --- | --- | --- | --- |
| (0.491, −0.007, 0.007) | −0.3119 | −0.3119 | 2.9865 | 2.9865 |
| (0.494, 0.019, −0.039) | −0.3120 | −0.3119 | 2.9865 | 2.9865 |
| (−0.476, −0.047, −0.024) | −0.3124 | −0.3123 | 2.9866 | 2.9866 |
| (−0.456, 0.038, −0.102) | −0.3120 | −0.3120 | 2.9872 | 2.9872 |
| (0.491, −0.007, 0.257) | −0.3118 | −0.3118 | 2.9877 | 2.9876 |
| (0.494, 0.019, 0.211) | −0.3119 | −0.3119 | 2.9874 | 2.9874 |
| (−0.476, −0.047, 0.226) | −0.3122 | −0.3122 | 2.9876 | 2.9875 |
| (−0.456, 0.038, 0.148) | −0.3120 | −0.3120 | 2.9876 | 2.9876 |
| (0.491, −0.007, −0.493) | −0.3117 | −0.3116 | 2.9887 | 2.9887 |
| (0.494, 0.019, 0.461) | −0.3117 | −0.3117 | 2.9887 | 2.9887 |
| (−0.476, −0.047, 0.476) | −0.3121 | −0.3120 | 2.9888 | 2.9888 |
| (−0.456, 0.038, 0.398) | −0.3119 | −0.3117 | 2.9891 | 2.9890 |
| (0.491, 0.159, 0.007) | −0.3132 | −0.3131 | 2.9868 | 2.9868 |
| (0.494, 0.185, −0.039) | −0.3134 | −0.3134 | 2.9869 | 2.9869 |
| (−0.476, 0.12, −0.024) | −0.3122 | −0.3121 | 2.9869 | 2.9870 |
| (−0.456, 0.205, −0.102) | −0.3127 | −0.3127 | 2.9879 | 2.9879 |
| (0.491, 0.159, 0.257) | −0.3130 | −0.3130 | 2.9881 | 2.9881 |
| (0.494, 0.185, 0.211) | −0.3133 | −0.3133 | 2.9880 | 2.9879 |
| (−0.476, 0.12, 0.226) | −0.3121 | −0.3121 | 2.9881 | 2.9880 |
| (−0.456, 0.205, 0.148) | −0.3127 | −0.3128 | 2.9885 | 2.9884 |
| (0.491, 0.159, −0.243) | −0.3130 | −0.3130 | 2.9877 | 2.9876 |
| (0.494, 0.185, −0.289) | −0.3131 | −0.3132 | 2.9880 | 2.9880 |
| (−0.476, 0.12, −0.274) | −0.3120 | −0.3119 | 2.9880 | 2.9880 |
| (−0.456, 0.205, −0.352) | −0.3125 | −0.3124 | 2.9892 | 2.9892 |
| (0.491, 0.326, 0.007) | −0.3154 | −0.3154 | 2.9877 | 2.9877 |
| (0.494, 0.352, −0.039) | −0.3155 | −0.3156 | 2.9879 | 2.9878 |
| (−0.476, 0.286, −0.024) | −0.3140 | −0.3141 | 2.9878 | 2.9878 |
| (−0.456, 0.371, −0.102) | −0.3152 | −0.3153 | 2.9888 | 2.9887 |

Over all the bands, weighted by how near each level is to its edge, the root mean square miss is 0.1 meV. The series doesn't overshoot the calculated edges.

#### Valleys and band edges

A valley is a minimum of a band's distance from the gap. Minima with a barrier of under 15 meV between them count as one valley, which is placed at a point of symmetry if it holds one, and its depth is that of its lowest point. These lie within 0.3 eV of their edge. Copies are those that symmetry makes, less any that are joined in that way, and more copies or bands hold more carriers at the same energy. Each band here holds one electron to a cell, since the two spins are counted apart.

| Carriers | k | Depth (eV) | Copies | Bands |
| --- | --- | --- | --- | --- |
| holes | (0.5, 0, 0.5) | 0.000 | 1 | 1 |
| holes | (0.5, 0, 0) | 0.145 | 1 | 1 |
| holes | (0.5, 0.5, 0) | 0.294 | 1 | 1 |
| electrons | (0.5, 0, 0) | 0.000 | 1 | 1 |
| electrons | (0, 0.5, 0) | 0.069 | 1 | 1 |
| electrons | (0.5, 0, 0) | 0.166 | 1 | 1 |
| electrons | (0, 0, 0.5) | 0.191 | 1 | 1 |
| electrons | (0, 0, 0) | 0.221 | 1 | 1 |
| electrons | (0, 0.5, 0) | 0.244 | 1 | 1 |
| electrons | (0, 0.5, 0.5) | 0.261 | 1 | 2 |
| electrons | (0, 0, 0.5) | 0.297 | 1 | 1 |

The highest valence band is 0.04 eV wide among the calculated points, and the lowest conduction band 0.02 eV.

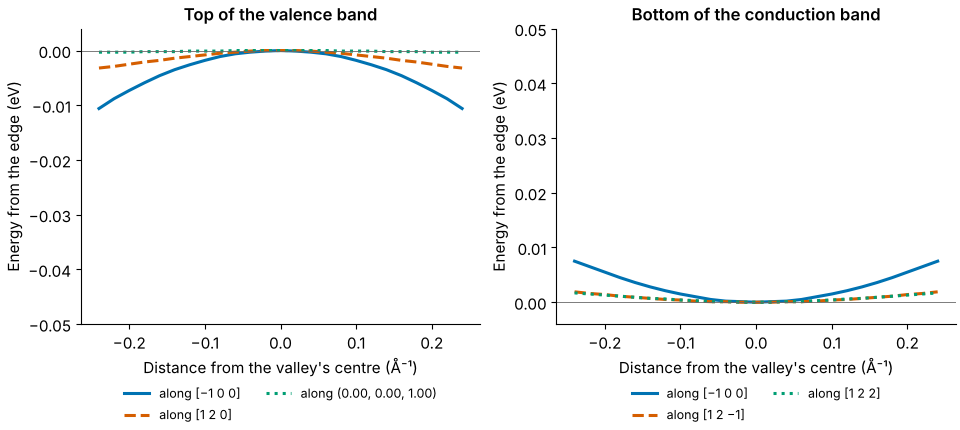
The interpolated bands of state S5 of Sr3V5F26 (S7) near each edge, in r²SCAN+U, along the three principal axes of that side's conductivity. Thick lines are the band at the edge, and thin ones any of the next three that come into view. The two panels have their own scales.

The band at the holes' edge, in eV from that edge, through k = (0.5, 0, 0.5):

| Distance (Å⁻¹) | Along [−1 0 0] | Along [1 2 0] | Along (0.00, 0.00, 1.00) |
| --- | --- | --- | --- |
| −0.24 | −0.0106 | −0.0032 | −0.0003 |
| −0.22 | −0.0088 | −0.0029 | −0.0003 |
| −0.20 | −0.0073 | −0.0025 | −0.0003 |
| −0.18 | −0.0059 | −0.0021 | −0.0002 |
| −0.16 | −0.0046 | −0.0018 | −0.0002 |
| −0.14 | −0.0035 | −0.0014 | −0.0002 |
| −0.12 | −0.0026 | −0.0011 | −0.0001 |
| −0.10 | −0.0018 | −0.0008 | −0.0001 |
| −0.08 | −0.0011 | −0.0005 | −0.0001 |
| −0.06 | −0.0006 | −0.0003 | 0.0000 |
| −0.04 | −0.0003 | −0.0001 | 0.0000 |
| −0.02 | −0.0001 | 0.0000 | 0.0000 |
| 0.00 | 0.0000 | 0.0000 | 0.0000 |
| 0.02 | −0.0001 | 0.0000 | 0.0000 |
| 0.04 | −0.0003 | −0.0001 | 0.0000 |
| 0.06 | −0.0006 | −0.0003 | 0.0000 |
| 0.08 | −0.0011 | −0.0005 | −0.0001 |
| 0.10 | −0.0018 | −0.0008 | −0.0001 |
| 0.12 | −0.0026 | −0.0011 | −0.0001 |
| 0.14 | −0.0035 | −0.0014 | −0.0002 |
| 0.16 | −0.0046 | −0.0018 | −0.0002 |
| 0.18 | −0.0059 | −0.0021 | −0.0002 |
| 0.20 | −0.0073 | −0.0025 | −0.0003 |
| 0.22 | −0.0088 | −0.0029 | −0.0003 |
| 0.24 | −0.0106 | −0.0032 | −0.0003 |

Its rise is its mean move away from the gap at ±0.04 Å⁻¹, and a parabola has m/mₑ = 3.81 eV Å² × k² over that rise. These masses are the fitted series' at this one point, and the next section's average over all the warm carriers.

| Along | Rise (meV) | Mass (mₑ) |
| --- | --- | --- |
| [−1 0 0] | 0.30 | 20 |
| [1 2 0] | 0.10 | flat |
| (0.00, 0.00, 1.00) | 0.00 | flat |

The band at the electrons' edge, in eV from that edge, through k = (0.5, 0, 0):

| Distance (Å⁻¹) | Along [−1 0 0] | Along [1 2 −1] | Along [1 2 2] |
| --- | --- | --- | --- |
| −0.24 | 0.0075 | 0.0019 | 0.0017 |
| −0.22 | 0.0065 | 0.0016 | 0.0015 |
| −0.20 | 0.0055 | 0.0014 | 0.0013 |
| −0.18 | 0.0045 | 0.0011 | 0.0011 |
| −0.16 | 0.0036 | 0.0009 | 0.0009 |
| −0.14 | 0.0028 | 0.0007 | 0.0007 |
| −0.12 | 0.0021 | 0.0005 | 0.0006 |
| −0.10 | 0.0015 | 0.0004 | 0.0004 |
| −0.08 | 0.0010 | 0.0002 | 0.0003 |
| −0.06 | 0.0005 | 0.0001 | 0.0001 |
| −0.04 | 0.0002 | 0.0001 | 0.0001 |
| −0.02 | 0.0001 | 0.0000 | 0.0000 |
| 0.00 | 0.0000 | 0.0000 | 0.0000 |
| 0.02 | 0.0001 | 0.0000 | 0.0000 |
| 0.04 | 0.0002 | 0.0001 | 0.0001 |
| 0.06 | 0.0005 | 0.0001 | 0.0001 |
| 0.08 | 0.0010 | 0.0002 | 0.0003 |
| 0.10 | 0.0015 | 0.0004 | 0.0004 |
| 0.12 | 0.0021 | 0.0005 | 0.0006 |
| 0.14 | 0.0028 | 0.0007 | 0.0007 |
| 0.16 | 0.0036 | 0.0009 | 0.0009 |
| 0.18 | 0.0045 | 0.0011 | 0.0011 |
| 0.20 | 0.0055 | 0.0014 | 0.0013 |
| 0.22 | 0.0065 | 0.0016 | 0.0015 |
| 0.24 | 0.0075 | 0.0019 | 0.0017 |

Its rises and masses are found in the same way.

| Along | Rise (meV) | Mass (mₑ) |
| --- | --- | --- |
| [−1 0 0] | 0.20 | flat |
| [1 2 −1] | 0.10 | flat |
| [1 2 2] | 0.10 | flat |

#### Effective masses

The mass that counts for conduction averages over every valley and band that the carriers occupy. With one time τ between collisions, σ = ne²τ/m, so the calculated σ/τ and n give the tensor 1/m without any knowledge of τ.

For holes at 300 K, BoltzTraP2 returned these densities and conductivities, with σ/τ in 10¹⁶ S/(m s):

| Fermi level into the band (eV) | Holes per cm³ | xx | xy | xz | yy | yz | zz |
| --- | --- | --- | --- | --- | --- | --- | --- |
| −0.300 | 1.04×10¹⁶ | 0.0007 | 0.0000 | 0.0000 | 0.0001 | 0.0000 | 0.0000 |
| −0.280 | 2.27×10¹⁶ | 0.0016 | 0.0000 | 0.0000 | 0.0002 | 0.0000 | 0.0000 |
| −0.260 | 4.91×10¹⁶ | 0.0034 | −0.0001 | 0.0000 | 0.0004 | 0.0000 | 0.0000 |
| −0.240 | 1.06×10¹⁷ | 0.0074 | −0.0001 | 0.0000 | 0.0009 | 0.0000 | 0.0000 |
| −0.220 | 2.31×10¹⁷ | 0.0161 | −0.0002 | 0.0000 | 0.0020 | 0.0000 | 0.0000 |
| −0.200 | 5.00×10¹⁷ | 0.0349 | −0.0005 | −0.0001 | 0.0043 | 0.0000 | 0.0000 |
| −0.180 | 1.08×10¹⁸ | 0.0755 | −0.0011 | −0.0001 | 0.0093 | 0.0000 | 0.0000 |
| −0.160 | 2.35×10¹⁸ | 0.1636 | −0.0024 | −0.0003 | 0.0200 | −0.0001 | 0.0001 |
| −0.140 | 5.08×10¹⁸ | 0.3537 | −0.0052 | −0.0006 | 0.0433 | −0.0002 | 0.0001 |
| −0.120 | 1.10×10¹⁹ | 0.7625 | −0.0111 | −0.0013 | 0.0933 | −0.0004 | 0.0003 |
| −0.100 | 2.36×10¹⁹ | 1.6336 | −0.0236 | −0.0027 | 0.1994 | −0.0009 | 0.0006 |
| −0.080 | 5.04×10¹⁹ | 3.4534 | −0.0490 | −0.0057 | 0.4193 | −0.0019 | 0.0012 |

Between those rows, the 1.0×10¹⁷ holes per cm³ of a net doping of 10¹⁷ have this σ/τ, in the same unit:

```
    0.006974    -0.000103    -0.000012
   -0.000103     0.000855    -0.000004
   -0.000012    -0.000004     0.000002
```

Dividing by ne²/mₑ = 0.2818, also in that unit, gives 1/m in 1/mₑ:

```
    0.02475    -0.00036    -0.00004
   -0.00036     0.00303    -0.00001
   -0.00004    -0.00001     0.00001
```

Its principal masses are over 30 along [1 0 0], over 30 along [1 2 0] and over 30 along (0.00, 0.00, 1.00). The conductivity mass of grains side by side is their harmonic mean, 108 mₑ, which says only that the band is flat and its carriers are localised. The Fermi level lies 0.242 eV from the edge, inside the gap, where one parabolic band of free electrons would hold 2.19×10¹⁵ per cm³. The density-of-states mass is therefore (1.00×10¹⁷/2.19×10¹⁵)^(2/3) = 12.8 mₑ.

With four different tenths of the k-points left out of the fit, though never the two at the edges, the conductivity mass is 108.1, 108.0, 108.0 and 108.0. Its largest change, 0.12 mₑ, is taken as the error from the sampling.

For electrons at 300 K, BoltzTraP2 returned these densities and conductivities, with σ/τ in 10¹⁶ S/(m s):

| Fermi level into the band (eV) | Electrons per cm³ | xx | xy | xz | yy | yz | zz |
| --- | --- | --- | --- | --- | --- | --- | --- |
| −0.300 | 1.42×10¹⁶ | 0.0003 | 0.0000 | 0.0000 | 0.0000 | 0.0000 | 0.0000 |
| −0.280 | 3.08×10¹⁶ | 0.0006 | 0.0000 | 0.0000 | 0.0000 | 0.0000 | 0.0000 |
| −0.260 | 6.68×10¹⁶ | 0.0012 | 0.0000 | 0.0000 | 0.0000 | 0.0000 | 0.0000 |
| −0.240 | 1.45×10¹⁷ | 0.0026 | 0.0000 | 0.0000 | 0.0001 | 0.0000 | 0.0001 |
| −0.220 | 3.14×10¹⁷ | 0.0056 | 0.0000 | 0.0000 | 0.0002 | 0.0000 | 0.0001 |
| −0.200 | 6.81×10¹⁷ | 0.0122 | 0.0000 | 0.0000 | 0.0003 | 0.0000 | 0.0003 |
| −0.180 | 1.47×10¹⁸ | 0.0264 | 0.0001 | 0.0000 | 0.0008 | −0.0001 | 0.0006 |
| −0.160 | 3.19×10¹⁸ | 0.0572 | 0.0002 | 0.0000 | 0.0016 | −0.0002 | 0.0013 |
| −0.140 | 6.91×10¹⁸ | 0.1236 | 0.0004 | 0.0001 | 0.0035 | −0.0004 | 0.0027 |
| −0.120 | 1.49×10¹⁹ | 0.2663 | 0.0008 | 0.0002 | 0.0076 | −0.0009 | 0.0059 |
| −0.100 | 3.21×10¹⁹ | 0.5696 | 0.0016 | 0.0004 | 0.0163 | −0.0020 | 0.0126 |
| −0.080 | 6.85×10¹⁹ | 1.1999 | 0.0031 | 0.0008 | 0.0346 | −0.0041 | 0.0264 |

Between those rows, the 1.0×10¹⁷ electrons per cm³ of a net doping of 10¹⁷ have this σ/τ, in the same unit:

```
    0.001792     0.000005     0.000001
    0.000005     0.000051    -0.000006
    0.000001    -0.000006     0.000039
```

Dividing by ne²/mₑ = 0.2818, also in that unit, gives 1/m in 1/mₑ:

```
    0.00636     0.00002     0.00000
    0.00002     0.00018    -0.00002
    0.00000    -0.00002     0.00014
```

Its principal masses are over 30 along [1 0 0], over 30 along [1 2 −1] and over 30 along [1 2 2]. The conductivity mass of grains side by side is their harmonic mean, 449 mₑ, which says only that the band is flat and its carriers are localised. The Fermi level lies 0.250 eV from the edge, inside the gap, where one parabolic band of free electrons would hold 1.61×10¹⁵ per cm³. The density-of-states mass is therefore (1.00×10¹⁷/1.61×10¹⁵)^(2/3) = 15.7 mₑ.

With four different tenths of the k-points left out of the fit, though never the two at the edges, the conductivity mass is 449.7, 449.4, 448.8 and 448.9. Its largest change, 0.69 mₑ, is taken as the error from the sampling. BoltzTraP2's four fits and sums, for both carriers, took 22 s on 4 CPUs (AMD EPYC).

Hotter carriers reach further from the edge, where a band is no longer a parabola and other valleys begin:

| Carriers | T (K) | Lightest | Middle | Heaviest | Conductivity mass | Density-of-states mass |
| --- | --- | --- | --- | --- | --- | --- |
| holes | 300 | over 30 | over 30 | over 30 | over 30 | 12.8 |
| holes | 600 | over 30 | over 30 | over 30 | over 30 | 8.07 |
| holes | 900 | over 30 | over 30 | over 30 | over 30 | 6.23 |
| electrons | 300 | over 30 | over 30 | over 30 | over 30 | 15.7 |
| electrons | 600 | over 30 | over 30 | over 30 | over 30 | 10.4 |
| electrons | 900 | over 30 | over 30 | over 30 | over 30 | 8.74 |

#### The undoped crystal

A band holds carriers as N = 2(m kT/2πħ²)^(3/2) levels at its edge would, with m the density-of-states mass above. Heat then excites nᵢ = √(N_c N_v) exp(−E_g/2kT) of each kind. The gap is 3.298 eV, as these bands have it, and is kept at its value for atoms at rest.

| T (K) | N_c (per cm³) | N_v (per cm³) | E_g/2kT | nᵢ (per cm³) | Fermi level above the valence top (eV) |
| --- | --- | --- | --- | --- | --- |
| 300 | 1.56×10²¹ | 1.15×10²¹ | 63.79 | 2.65×10⁻⁷ | 1.645 |
| 600 | 2.37×10²¹ | 1.63×10²¹ | 31.89 | 2.76×10⁷ | 1.639 |
| 900 | 3.37×10²¹ | 2.03×10²¹ | 21.26 | 1.52×10¹² | 1.629 |

#### Limits

A mass's error bar is its largest change when a tenth of the k-points is left out of the fit. That covers the sampling alone, and not the functional or the model. U − J is 4.5 eV on V d, as fixed by matching HSE06's gap in this compound. For S7: The moments were started opposed, as in the lowest of the calculated orders that fit this cell, and the cell ended with 3.0 μB. That state is kept at every temperature. That parts the two spins' edges by 145 meV for holes and 279 meV for electrons. For S5: The moments were started opposed, as in the lowest of the calculated orders that fit this cell, and the cell ended with 3.0 μB. That state is kept at every temperature. That parts the two spins' edges by 145 meV for holes and 272 meV for electrons. Once heat disorders the moments both spins would count alike, which can double a band's effective density of states and add up to (k/e) ln 2 to the size of its Seebeck coefficient. Any open shell's filling is the one in which the run settled, and wasn't compared with others. No Boltzmann mobility is given. Moments that heat has disordered would scatter the carriers and change their bands, which this calculation leaves out. Whether the crystal can be doped is a question for its defects.

## Thermoelectric transport

The bands are VASP's, in r²SCAN, with a Hubbard U where the polymorph has one.

### Thermoelectric transport in Sr3V5F26 (S7)

State S7 stands for the polymorph. Values are also given for S5, which has no share of its own. The bands, and any rates of scattering, are those of the calculation of the carriers.

### Ordering S7

#### From the bands alone

The Seebeck coefficient S is the mean entropy that a carrier takes with it, over its charge. It depends on how the time between collisions changes with energy, and not on its size, so with few carriers, all of one kind, the bands nearly settle it. Rigid bands are filled to each doping. Two simple models show how much it hangs on the scattering: one time for all carriers, and a rate in proportion to the density of states, as sound waves give. σ/τ is the conductivity for each second of that one time. A mean S is tr(σS)/tr σ, in which each direction counts by its conductivity, so off-diagonal terms can put it outside the three entries shown. The second model's rate can turn the sign of S, which is that model's doing and no prediction. Where heat excites about as many carriers as the doping gives, electrons and holes cancel in S, which then hangs on the gap and on the ratio of their times.

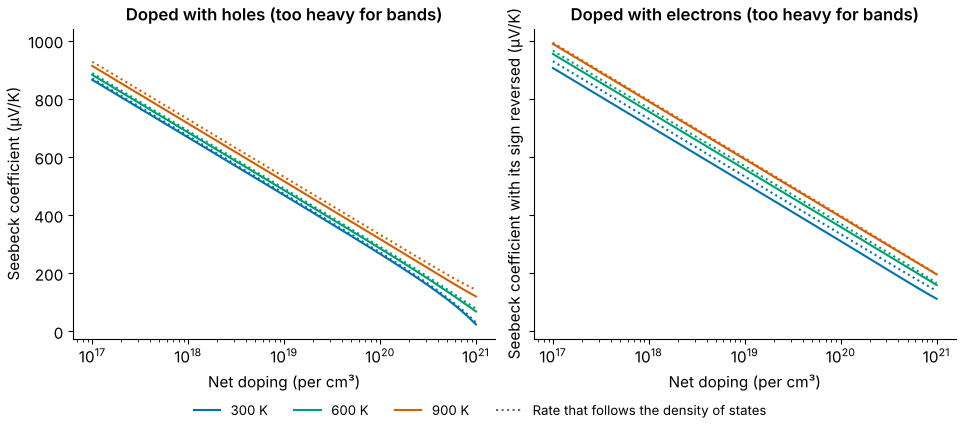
The Seebeck coefficient of state S7 of Sr3V5F26 from its bands alone, for grains side by side. Solid lines give every carrier the same time between collisions, and dotted ones a rate of scattering in proportion to the density of states. Where the carriers are too heavy for bands, the values are only formal.

With holes, which are too heavy for band transport, so that these are formal values, BoltzTraP2's sums give the following, with S in μV/K:

| T (K) | Net doping per cm³ | Fermi level into the band (eV) | S xx | S yy | S zz | Mean S | Mean S in the second model | σ/τ (S/(m s)) |
| --- | --- | --- | --- | --- | --- | --- | --- | --- |
| 300 | 10¹⁷ | −0.243 | +868 | +850 | +897 | +866 | +871 | 2.25×10¹³ |
| 300 | 3×10¹⁷ | −0.214 | +774 | +755 | +802 | +771 | +776 | 6.75×10¹³ |
| 300 | 10¹⁸ | −0.183 | +670 | +651 | +699 | +667 | +672 | 2.25×10¹⁴ |
| 300 | 3×10¹⁸ | −0.155 | +575 | +556 | +605 | +572 | +577 | 6.75×10¹⁴ |
| 300 | 10¹⁹ | −0.123 | +471 | +452 | +501 | +468 | +473 | 2.24×10¹⁵ |
| 300 | 3×10¹⁹ | −0.095 | +376 | +357 | +407 | +373 | +378 | 6.67×10¹⁵ |
| 300 | 10²⁰ | −0.063 | +269 | +250 | +305 | +267 | +272 | 2.16×10¹⁶ |
| 300 | 3×10²⁰ | −0.031 | +166 | +147 | +218 | +164 | +169 | 5.95×10¹⁶ |
| 300 | 10²¹ | +0.014 | +26 | +5 | +175 | +24 | +30 | 1.30×10¹⁷ |
| 600 | 10¹⁷ | −0.503 | +885 | +865 | +1082 | +883 | +889 | 1.18×10¹³ |
| 600 | 3×10¹⁷ | −0.446 | +790 | +771 | +1027 | +788 | +794 | 3.55×10¹³ |
| 600 | 10¹⁸ | −0.384 | +686 | +667 | +924 | +684 | +690 | 1.18×10¹⁴ |
| 600 | 3×10¹⁸ | −0.327 | +592 | +572 | +829 | +590 | +596 | 3.55×10¹⁴ |
| 600 | 10¹⁹ | −0.264 | +488 | +468 | +726 | +486 | +492 | 1.18×10¹⁵ |
| 600 | 3×10¹⁹ | −0.207 | +393 | +373 | +631 | +391 | +397 | 3.51×10¹⁵ |
| 600 | 10²⁰ | −0.143 | +287 | +267 | +530 | +285 | +291 | 1.14×10¹⁶ |
| 600 | 3×10²⁰ | −0.082 | +188 | +166 | +440 | +186 | +193 | 3.14×10¹⁶ |
| 600 | 10²¹ | 0.000 | +71 | +39 | +344 | +68 | +78 | 7.44×10¹⁶ |
| 900 | 10¹⁷ | −0.770 | +915 | +889 | +1203 | +913 | +928 | 8.09×10¹² |
| 900 | 3×10¹⁷ | −0.685 | +821 | +794 | +1108 | +819 | +833 | 2.43×10¹³ |
| 900 | 10¹⁸ | −0.592 | +717 | +691 | +1004 | +715 | +730 | 8.08×10¹³ |
| 900 | 3×10¹⁸ | −0.507 | +622 | +596 | +910 | +620 | +635 | 2.42×10¹⁴ |
| 900 | 10¹⁹ | −0.413 | +518 | +492 | +806 | +517 | +531 | 8.06×10¹⁴ |
| 900 | 3×10¹⁹ | −0.327 | +424 | +397 | +711 | +422 | +436 | 2.40×10¹⁵ |
| 900 | 10²⁰ | −0.232 | +319 | +292 | +607 | +318 | +333 | 7.83×10¹⁵ |
| 900 | 3×10²⁰ | −0.141 | +224 | +195 | +510 | +222 | +239 | 2.20×10¹⁶ |
| 900 | 10²¹ | −0.026 | +122 | +84 | +398 | +120 | +143 | 5.77×10¹⁶ |

With four different tenths of the k-points left out of the fit, the mean S at 300 K and 10¹⁹ holes per cm³ is +468.5, +468.4, +468.4 and +468.4.

With electrons, which are too heavy for band transport, so that these are formal values, BoltzTraP2's sums give the following, with S in μV/K:

| T (K) | Net doping per cm³ | Fermi level into the band (eV) | S xx | S yy | S zz | Mean S | Mean S in the second model | σ/τ (S/(m s)) |
| --- | --- | --- | --- | --- | --- | --- | --- | --- |
| 300 | 10¹⁷ | −0.250 | −905 | −959 | −902 | −906 | −930 | 7.27×10¹² |
| 300 | 3×10¹⁷ | −0.221 | −811 | −864 | −809 | −812 | −835 | 2.18×10¹³ |
| 300 | 10¹⁸ | −0.190 | −707 | −761 | −705 | −708 | −731 | 7.27×10¹³ |
| 300 | 3×10¹⁸ | −0.162 | −612 | −667 | −611 | −613 | −637 | 2.18×10¹⁴ |
| 300 | 10¹⁹ | −0.131 | −508 | −563 | −507 | −510 | −533 | 7.25×10¹⁴ |
| 300 | 3×10¹⁹ | −0.102 | −414 | −469 | −412 | −415 | −438 | 2.16×10¹⁵ |
| 300 | 10²⁰ | −0.070 | −309 | −366 | −309 | −310 | −335 | 7.05×10¹⁵ |
| 300 | 3×10²⁰ | −0.039 | −213 | −275 | −215 | −215 | −240 | 1.98×10¹⁶ |
| 300 | 10²¹ | +0.001 | −109 | −180 | −126 | −112 | −139 | 5.30×10¹⁶ |
| 600 | 10¹⁷ | −0.522 | −946 | −1045 | −1060 | −955 | −966 | 4.43×10¹² |
| 600 | 3×10¹⁷ | −0.465 | −852 | −951 | −966 | −860 | −871 | 1.33×10¹³ |
| 600 | 10¹⁸ | −0.403 | −748 | −847 | −862 | −756 | −767 | 4.42×10¹³ |
| 600 | 3×10¹⁸ | −0.346 | −653 | −752 | −767 | −662 | −673 | 1.33×10¹⁴ |
| 600 | 10¹⁹ | −0.284 | −549 | −648 | −664 | −558 | −569 | 4.42×10¹⁴ |
| 600 | 3×10¹⁹ | −0.227 | −455 | −554 | −570 | −463 | −474 | 1.32×10¹⁵ |
| 600 | 10²⁰ | −0.164 | −351 | −450 | −467 | −359 | −370 | 4.35×10¹⁵ |
| 600 | 3×10²⁰ | −0.104 | −255 | −357 | −377 | −264 | −274 | 1.26×10¹⁶ |
| 600 | 10²¹ | −0.031 | −148 | −256 | −287 | −159 | −166 | 3.74×10¹⁶ |
| 900 | 10¹⁷ | −0.810 | −976 | −1074 | −1085 | −989 | −993 | 3.15×10¹² |
| 900 | 3×10¹⁷ | −0.725 | −882 | −980 | −990 | −895 | −899 | 9.46×10¹² |
| 900 | 10¹⁸ | −0.631 | −778 | −876 | −886 | −791 | −795 | 3.15×10¹³ |
| 900 | 3×10¹⁸ | −0.546 | −683 | −781 | −792 | −696 | −700 | 9.45×10¹³ |
| 900 | 10¹⁹ | −0.453 | −579 | −677 | −688 | −593 | −596 | 3.15×10¹⁴ |
| 900 | 3×10¹⁹ | −0.367 | −485 | −583 | −593 | −498 | −502 | 9.42×10¹⁴ |
| 900 | 10²⁰ | −0.273 | −381 | −479 | −490 | −394 | −398 | 3.11×10¹⁵ |
| 900 | 3×10²⁰ | −0.185 | −286 | −384 | −395 | −299 | −303 | 9.11×10¹⁵ |
| 900 | 10²¹ | −0.082 | −181 | −280 | −290 | −196 | −197 | 2.79×10¹⁶ |

With four different tenths of the k-points left out of the fit, the mean S at 300 K and 10¹⁹ electrons per cm³ is −509.5, −509.5, −509.5 and −509.5.

### Ordering S5

#### From the bands alone

The Seebeck coefficient S is the mean entropy that a carrier takes with it, over its charge. It depends on how the time between collisions changes with energy, and not on its size, so with few carriers, all of one kind, the bands nearly settle it. Rigid bands are filled to each doping. Two simple models show how much it hangs on the scattering: one time for all carriers, and a rate in proportion to the density of states, as sound waves give. σ/τ is the conductivity for each second of that one time. A mean S is tr(σS)/tr σ, in which each direction counts by its conductivity, so off-diagonal terms can put it outside the three entries shown. The second model's rate can turn the sign of S, which is that model's doing and no prediction. Where heat excites about as many carriers as the doping gives, electrons and holes cancel in S, which then hangs on the gap and on the ratio of their times.

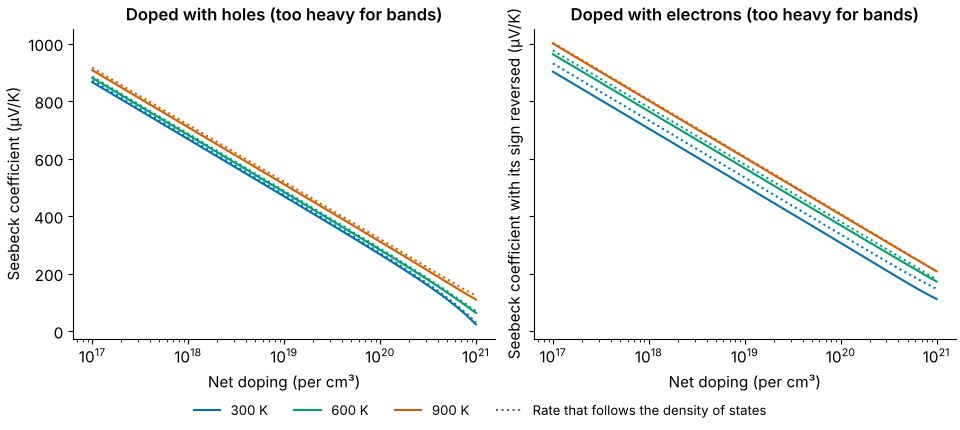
The Seebeck coefficient of state S5 of Sr3V5F26 (S7) from its bands alone, for grains side by side. Solid lines give every carrier the same time between collisions, and dotted ones a rate of scattering in proportion to the density of states. Where the carriers are too heavy for bands, the values are only formal.

With holes, which are too heavy for band transport, so that these are formal values, BoltzTraP2's sums give the following, with S in μV/K:

| T (K) | Net doping per cm³ | Fermi level into the band (eV) | S xx | S yy | S zz | Mean S | Mean S in the second model | σ/τ (S/(m s)) |
| --- | --- | --- | --- | --- | --- | --- | --- | --- |
| 300 | 10¹⁷ | −0.242 | +868 | +850 | +893 | +866 | +871 | 2.61×10¹³ |
| 300 | 3×10¹⁷ | −0.213 | +773 | +755 | +798 | +771 | +776 | 7.83×10¹³ |
| 300 | 10¹⁸ | −0.182 | +669 | +651 | +695 | +667 | +673 | 2.61×10¹⁴ |
| 300 | 3×10¹⁸ | −0.154 | +575 | +556 | +600 | +573 | +578 | 7.82×10¹⁴ |
| 300 | 10¹⁹ | −0.122 | +471 | +452 | +497 | +468 | +474 | 2.60×10¹⁵ |
| 300 | 3×10¹⁹ | −0.094 | +375 | +357 | +402 | +373 | +379 | 7.74×10¹⁵ |
| 300 | 10²⁰ | −0.062 | +269 | +250 | +300 | +267 | +272 | 2.51×10¹⁶ |
| 300 | 3×10²⁰ | −0.030 | +166 | +147 | +211 | +164 | +169 | 6.93×10¹⁶ |
| 300 | 10²¹ | +0.016 | +25 | +5 | +154 | +23 | +30 | 1.52×10¹⁷ |
| 600 | 10¹⁷ | −0.501 | +882 | +866 | +1057 | +880 | +885 | 1.38×10¹³ |
| 600 | 3×10¹⁷ | −0.445 | +787 | +771 | +997 | +786 | +790 | 4.13×10¹³ |
| 600 | 10¹⁸ | −0.382 | +684 | +668 | +893 | +682 | +687 | 1.38×10¹⁴ |
| 600 | 3×10¹⁸ | −0.325 | +589 | +573 | +799 | +587 | +592 | 4.13×10¹⁴ |
| 600 | 10¹⁹ | −0.263 | +485 | +469 | +695 | +483 | +488 | 1.37×10¹⁵ |
| 600 | 3×10¹⁹ | −0.206 | +390 | +374 | +601 | +388 | +393 | 4.08×10¹⁵ |
| 600 | 10²⁰ | −0.142 | +284 | +268 | +499 | +283 | +287 | 1.32×10¹⁶ |
| 600 | 3×10²⁰ | −0.080 | +185 | +167 | +410 | +183 | +188 | 3.65×10¹⁶ |
| 600 | 10²¹ | +0.002 | +65 | +40 | +318 | +63 | +69 | 8.57×10¹⁶ |
| 900 | 10¹⁷ | −0.769 | +908 | +889 | +1182 | +907 | +916 | 9.22×10¹² |
| 900 | 3×10¹⁷ | −0.684 | +814 | +795 | +1088 | +813 | +821 | 2.77×10¹³ |
| 900 | 10¹⁸ | −0.590 | +710 | +691 | +984 | +709 | +718 | 9.22×10¹³ |
| 900 | 3×10¹⁸ | −0.505 | +615 | +596 | +889 | +614 | +623 | 2.76×10¹⁴ |
| 900 | 10¹⁹ | −0.412 | +511 | +492 | +786 | +510 | +519 | 9.19×10¹⁴ |
| 900 | 3×10¹⁹ | −0.326 | +417 | +397 | +691 | +416 | +424 | 2.74×10¹⁵ |
| 900 | 10²⁰ | −0.231 | +312 | +293 | +587 | +311 | +320 | 8.92×10¹⁵ |
| 900 | 3×10²⁰ | −0.140 | +216 | +195 | +492 | +215 | +225 | 2.50×10¹⁶ |
| 900 | 10²¹ | −0.025 | +110 | +84 | +382 | +110 | +123 | 6.43×10¹⁶ |

With four different tenths of the k-points left out of the fit, the mean S at 300 K and 10¹⁹ holes per cm³ is +468.5, +468.5, +468.5 and +468.5.

With electrons, which are too heavy for band transport, so that these are formal values, BoltzTraP2's sums give the following, with S in μV/K:

| T (K) | Net doping per cm³ | Fermi level into the band (eV) | S xx | S yy | S zz | Mean S | Mean S in the second model | σ/τ (S/(m s)) |
| --- | --- | --- | --- | --- | --- | --- | --- | --- |
| 300 | 10¹⁷ | −0.250 | −901 | −970 | −905 | −902 | −931 | 6.28×10¹² |
| 300 | 3×10¹⁷ | −0.221 | −806 | −876 | −813 | −808 | −836 | 1.88×10¹³ |
| 300 | 10¹⁸ | −0.190 | −702 | −773 | −710 | −704 | −732 | 6.27×10¹³ |
| 300 | 3×10¹⁸ | −0.162 | −608 | −679 | −615 | −609 | −638 | 1.88×10¹⁴ |
| 300 | 10¹⁹ | −0.130 | −504 | −575 | −512 | −506 | −534 | 6.26×10¹⁴ |
| 300 | 3×10¹⁹ | −0.102 | −409 | −481 | −417 | −411 | −439 | 1.86×10¹⁵ |
| 300 | 10²⁰ | −0.070 | −305 | −379 | −314 | −307 | −336 | 6.07×10¹⁵ |
| 300 | 3×10²⁰ | −0.039 | −208 | −290 | −222 | −211 | −242 | 1.70×10¹⁶ |
| 300 | 10²¹ | +0.002 | −107 | −203 | −142 | −112 | −147 | 4.43×10¹⁶ |
| 600 | 10¹⁷ | −0.521 | −952 | −1068 | −1077 | −963 | −976 | 4.03×10¹² |
| 600 | 3×10¹⁷ | −0.464 | −857 | −973 | −983 | −868 | −881 | 1.21×10¹³ |
| 600 | 10¹⁸ | −0.402 | −753 | −869 | −879 | −765 | −777 | 4.03×10¹³ |
| 600 | 3×10¹⁸ | −0.345 | −658 | −775 | −784 | −670 | −683 | 1.21×10¹⁴ |
| 600 | 10¹⁹ | −0.283 | −555 | −671 | −681 | −566 | −579 | 4.03×10¹⁴ |
| 600 | 3×10¹⁹ | −0.226 | −460 | −576 | −587 | −471 | −484 | 1.20×10¹⁵ |
| 600 | 10²⁰ | −0.162 | −356 | −473 | −484 | −368 | −380 | 3.97×10¹⁵ |
| 600 | 3×10²⁰ | −0.102 | −261 | −379 | −393 | −274 | −285 | 1.16×10¹⁶ |
| 600 | 10²¹ | −0.029 | −157 | −276 | −301 | −172 | −178 | 3.49×10¹⁶ |
| 900 | 10¹⁷ | −0.809 | −984 | −1086 | −1092 | −1000 | −1003 | 3.02×10¹² |
| 900 | 3×10¹⁷ | −0.723 | −889 | −991 | −997 | −905 | −908 | 9.05×10¹² |
| 900 | 10¹⁸ | −0.630 | −785 | −888 | −893 | −802 | −804 | 3.02×10¹³ |
| 900 | 3×10¹⁸ | −0.545 | −691 | −793 | −799 | −707 | −710 | 9.04×10¹³ |
| 900 | 10¹⁹ | −0.451 | −587 | −689 | −695 | −603 | −606 | 3.01×10¹⁴ |
| 900 | 3×10¹⁹ | −0.366 | −492 | −595 | −600 | −508 | −511 | 9.02×10¹⁴ |
| 900 | 10²⁰ | −0.271 | −388 | −491 | −496 | −405 | −407 | 2.98×10¹⁵ |
| 900 | 3×10²⁰ | −0.184 | −294 | −395 | −401 | −310 | −312 | 8.77×10¹⁵ |
| 900 | 10²¹ | −0.081 | −190 | −289 | −295 | −208 | −207 | 2.73×10¹⁶ |

With four different tenths of the k-points left out of the fit, the mean S at 300 K and 10¹⁹ electrons per cm³ is −505.6, −505.6, −505.6 and −505.6.

#### Limits

The error bar on a Seebeck coefficient from the bands alone is its largest change when a tenth of the k-points is left out of the fit. That covers the sampling alone, and not the functional or the model. U − J is 4.5 eV on V d, as fixed by matching HSE06's gap in this compound. For S7: The moments were started opposed, as in the lowest of the calculated orders that fit this cell, and the cell ended with 3.0 μB. That state is kept at every temperature. That parts the two spins' edges by 145 meV for holes and 279 meV for electrons. For S5: The moments were started opposed, as in the lowest of the calculated orders that fit this cell, and the cell ended with 3.0 μB. That state is kept at every temperature. That parts the two spins' edges by 145 meV for holes and 272 meV for electrons. Once heat disorders the moments both spins would count alike, which can double a band's effective density of states and add up to (k/e) ln 2 to the size of its Seebeck coefficient. Any open shell's filling is the one in which the run settled, and wasn't compared with others. No power factor is given. Moments that heat has disordered would scatter the carriers and change their bands, which this calculation leaves out. The holes are so heavy that they may hop, and the Seebeck coefficient of a band then doesn't apply. The electrons are so heavy that they may hop, and the Seebeck coefficient of a band then doesn't apply. The bands are taken as rigid, and as they are at 0 K. Whether the crystal can be doped so far, or survives these temperatures, isn't decided here.
